# Simulated properties of RbMgAuBr4, polymorph S4

The nominal charges in RbMgAuBr4 are Rb +1, Mg +2, Au +1 and Br -1. A structure search gave the polymorphs and their orderings their names. “The learned potential” is the interatomic potential of that search. Our DFT code, like VASP, is a plane-wave DFT code. These logs supplement a report on the compound, whose other calculations supply the inputs that aren't derived here.

S4, an ordered state, as relaxed in r²SCAN+rVV10 with no U, in fractional coordinates:
P-1; a 9.844, b 13.148, c 13.534, α 87.6, β 90.0, γ 74.1
Rb 2i 0.178 0.297 0.373
Rb 2i 0.332 0.699 0.197
Rb 2i 0.863 0.694 0.063
Rb 2i 0.690 0.291 0.280
Mg 2i 0.053 0.053 0.120
Mg 2i 0.449 0.951 0.371
Mg 2i 0.951 0.943 0.385
Mg 2i 0.565 0.035 0.127
Au 2i 0.649 0.635 0.409
Au 1h 0.500 0.500 0.500
Au 2i 0.359 0.364 0.109
Au 2i 0.097 0.620 0.462
Au 1e 0.500 0.500 0.000
Br 2i 0.020 0.241 0.174
Br 2i 0.438 0.770 0.455
Br 2i 0.995 0.741 0.323
Br 2i 0.143 0.494 0.151
Br 2i 0.382 0.475 0.348
Br 2i 0.650 0.523 0.137
Br 2i 0.854 0.484 0.381
Br 2i 0.310 0.059 0.529
Br 2i 0.190 0.956 0.289
Br 2i 0.823 0.024 0.216
Br 2i 0.075 0.866 0.551
Br 2i 0.450 0.129 0.284
Br 2i 0.578 0.851 0.216
Br 2i 0.435 0.772 0.947
Br 2i 0.316 0.051 0.036
Br 2i 0.080 0.867 0.048
Rb has 7 to 9 Br at 3.24–3.94 Å; Mg has 6 Br at 2.53–2.83 Å; Au has 2 Br at 2.42–2.46 Å.
By those neighbours, the Rb polyhedra share corners, edges and faces with one another and form sheets; the Mg polyhedra share corners and edges with one another and form sheets; the Au polyhedra share corners with one another and form isolated groups. All the bonds between cations and anions together form a three-dimensional network.

A calculation below may use another cell or other axes, or relax the structure again.

## Charges and bonding of RbMgAuBr4 in polymorph S4

It is one ordered structure, in space group P-1.

Bader's analysis divides space at the surfaces across which the electron density has no gradient, so that each nucleus has a basin. The basins were found in the density of all electrons, rebuilt from the projector-augmented waves, with the weights of Yu and Trinkle in critic2. The smooth valence density was then added up in them, since a grid can't resolve the cusps at the nuclei.

The cell has 56 atoms, and these vectors in Å, which fix the axes x, y and z and all fractional coordinates: a₁ = (9.8439, -0.0350, -0.0001); a₂ = (3.6436, 12.6326, -0.0433); a₃ = (0.0122, 0.6245, 13.5200). The density is that of r²SCAN+rVV10 in VASP at 600 eV, on a 2×2×2 mesh of k-points, and is tabulated on a grid of 180×240×240 points.

```
       N       E                     dE             d eps       ncg     rms          rms(c)
DAV:   1    -0.104659979744E+04   -0.10466E+04   -0.11945E+01  6832   0.227E+01    0.384E+01
DAV:   2    -0.104672249061E+04   -0.12269E+00   -0.33100E+00  7312   0.764E+00    0.292E+01
DAV:   3    -0.104655866815E+04    0.16382E+00   -0.10823E+00  8352   0.800E+00    0.230E+01
DAV:   4    -0.104656318211E+04   -0.45140E-02   -0.59405E-01  7880   0.477E+00    0.377E+00
DAV:   5    -0.104655640169E+04    0.67804E-02   -0.16432E-01  8408   0.155E+00    0.498E+00
DAV:   6    -0.104655616006E+04    0.24163E-03   -0.44159E-02  9008   0.132E+00    0.289E+00
DAV:   7    -0.104655777921E+04   -0.16192E-02   -0.17258E-02  8360   0.499E-01    0.267E+00
DAV:   8    -0.104655699792E+04    0.78129E-03   -0.26810E-03  8848   0.340E-01    0.215E+00
DAV:   9    -0.104655466382E+04    0.23341E-02   -0.54473E-03  7216   0.308E-01    0.363E+00
DAV:  10    -0.104655341460E+04    0.12492E-02   -0.39377E-03  7744   0.235E-01    0.303E+00
DAV:  11    -0.104655339572E+04    0.18885E-04   -0.22735E-03  7864   0.146E-01    0.138E-01
DAV:  12    -0.104655342107E+04   -0.25359E-04   -0.30719E-04  6712   0.669E-02    0.166E-01
DAV:  13    -0.104655340846E+04    0.12618E-04   -0.16303E-04  5496   0.581E-02
   1 F= -.10465534E+04 E0= -.10465534E+04  d E =-.798668E-30
```

This is critic2's table, with the atoms in order of atomic number. Volumes are in bohr³, each of 0.14818 Å³. The last column has the valence electrons in each basin, and the columns cp, ncp and mult, which label the sites, aren't used. Nor are Pop and Lap, the sums of the whole density and its Laplacian, which the cusps spoil.

```
* Integrated atomic properties
# Integrable properties 1 to 4
# Id   cp   ncp   Name  Z   mult     Volume            Pop             Lap          electrons
  1    1    1      Mg   12  --   4.15807798E+01  1.02771455E+01 -3.68832134E-01  3.33053729E-01
  2    2    2      Mg   12  --   4.16274301E+01  1.02671640E+01 -1.83878352E-01  3.32778408E-01
  3    3    3      Mg   12  --   4.23349599E+01  1.03078786E+01 -6.04220845E-03  3.29427883E-01
  4    4    4      Mg   12  --   4.12363702E+01  1.02145534E+01  4.06543932E-01  3.33068876E-01
  5    5    5      Mg   12  --   4.23320803E+01  1.02901005E+01 -1.42869406E-03  3.29435344E-01
  6    6    6      Mg   12  --   4.12371075E+01  1.02746091E+01  1.38647725E-01  3.33070229E-01
  7    7    7      Mg   12  --   4.15760581E+01  1.02987417E+01 -5.68353279E-01  3.33061074E-01
  8    8    8      Mg   12  --   4.16285334E+01  1.05011184E+01  2.67311938E-02  3.32773020E-01
  9    9    9      Br   35  --   2.86245930E+02  3.48745937E+01  9.38219839E-01  7.81981664E+00
  10   10   10     Br   35  --   2.32731238E+02  3.64340626E+01  1.42703757E+00  7.49824752E+00
  11   11   11     Br   35  --   2.53655866E+02  3.45773206E+01 -8.19680787E-01  7.51850118E+00
  12   12   12     Br   35  --   2.32698321E+02  3.79647235E+01  9.05963938E-01  7.49827675E+00
  13   13   13     Br   35  --   2.81896077E+02  3.48338010E+01  9.27767046E-01  7.48463329E+00
  14   14   14     Br   35  --   2.24923831E+02  3.41108598E+01 -2.55513422E-01  7.46122482E+00
  15   15   15     Br   35  --   2.68849028E+02  4.31790950E+01 -4.23230378E+00  7.49195457E+00
  16   16   16     Br   35  --   2.17412419E+02  3.38837866E+01  5.56306392E-01  7.27694505E+00
  17   17   17     Br   35  --   2.51129544E+02  3.48720128E+01  1.86322972E+00  7.85006686E+00
  18   18   18     Br   35  --   2.43918323E+02  3.72461090E+01  1.28410811E+00  7.85153124E+00
  19   19   19     Br   35  --   2.51182152E+02  3.90964881E+01 -6.60114678E-01  7.85006709E+00
  20   20   20     Br   35  --   2.40571743E+02  3.66736043E+01 -4.13457546E-01  7.84866862E+00
  21   21   21     Br   35  --   2.46160559E+02  3.48159264E+01  9.31602047E-01  7.81860937E+00
  22   22   22     Br   35  --   2.45148992E+02  3.56546422E+01  3.63495901E-02  7.82557580E+00
  23   23   23     Br   35  --   2.46114116E+02  3.49190725E+01  1.14742732E+00  7.81861369E+00
  24   24   24     Br   35  --   2.63601532E+02  3.66501608E+01  1.17932210E+00  7.82940613E+00
  25   25   25     Br   35  --   2.53588451E+02  3.42497240E+01 -3.50688785E-01  7.51840234E+00
  26   26   26     Br   35  --   2.32822942E+02  3.48237273E+01  8.89989869E-01  7.52280647E+00
  27   27   27     Br   35  --   2.86275260E+02  3.52898363E+01  2.36386312E-01  7.81983708E+00
  28   28   28     Br   35  --   2.32853541E+02  3.49144665E+01  3.95961715E-01  7.52276503E+00
  29   29   29     Br   35  --   2.17372638E+02  3.54015684E+01  6.32645987E-01  7.27691414E+00
  30   30   30     Br   35  --   2.68809873E+02  3.83042905E+01 -1.16850061E+00  7.49196890E+00
  31   31   31     Br   35  --   2.24933053E+02  3.42670243E+01 -4.68089596E-01  7.46141764E+00
  32   32   32     Br   35  --   2.81761121E+02  3.75217824E+01  1.89792163E+00  7.48451487E+00
  33   33   33     Br   35  --   2.45880994E+02  3.46633334E+01  4.21766039E-01  7.84875722E+00
  34   34   34     Br   35  --   2.40553700E+02  3.46589603E+01 -1.02660723E+00  7.84866613E+00
  35   35   35     Br   35  --   2.45818739E+02  3.50193701E+01  9.19959310E-01  7.84877116E+00
  36   36   36     Br   35  --   2.43894828E+02  3.56575080E+01  6.39112747E-01  7.85153309E+00
  37   37   37     Br   35  --   2.58403619E+02  3.45231226E+01  2.20035083E+00  7.83021786E+00
  38   38   38     Br   35  --   2.63643463E+02  3.83587666E+01  7.09202223E-01  7.82938903E+00
  39   39   39     Br   35  --   2.58420023E+02  3.44092466E+01 -2.46047286E-02  7.83021548E+00
  40   40   40     Br   35  --   2.45163983E+02  3.50326708E+01 -9.38218612E-02  7.82556091E+00
  41   41   41     Rb   37  --   1.85836400E+02  3.52476284E+01 -7.52960156E-03  8.15262416E+00
  42   42   42     Rb   37  --   1.91170674E+02  3.51583003E+01 -4.78796209E-01  8.14206684E+00
  43   43   43     Rb   37  --   2.02332016E+02  4.12652712E+01 -1.60150687E+00  8.13668310E+00
  44   44   44     Rb   37  --   1.87032868E+02  3.55692850E+01  4.68273259E-01  8.14682825E+00
  45   45   45     Rb   37  --   2.02378830E+02  3.53389827E+01 -4.55476238E-01  8.13666043E+00
  46   46   46     Rb   37  --   1.87058116E+02  3.49379675E+01 -1.17366848E+00  8.14683570E+00
  47   47   47     Rb   37  --   1.85837936E+02  3.51218839E+01 -4.11350609E-01  8.15261151E+00
  48   48   48     Rb   37  --   1.91178817E+02  3.55601389E+01  6.01937911E-01  8.14206371E+00
  49   49   49     Au   79  --   1.94151443E+02  7.76739233E+01 -7.47341167E-01  1.88099332E+01
  50   50   50     Au   79  --   1.68430070E+02  7.80568961E+01  4.96098458E-01  1.88424235E+01
  51   51   51     Au   79  --   1.86526726E+02  7.73989570E+01 -2.08511676E-01  1.88555326E+01
  52   52   52     Au   79  --   1.95706034E+02  7.82598450E+01 -5.85993497E-01  1.88107733E+01
  53   53   53     Au   79  --   1.86536661E+02  8.84991489E+01 -2.03045949E+00  1.88556182E+01
  54   54   54     Au   79  --   1.85198794E+02  7.82469968E+01 -1.92764632E-01  1.88379996E+01
  55   55   55     Au   79  --   1.94109571E+02  1.05611198E+02 -3.26032871E+00  1.88099375E+01
  56   56   56     Au   79  --   1.95701761E+02  7.64692756E+01 -4.83217933E-01  1.88108627E+01
------------------------------------------------------------------------------------------------
  Sum                            1.13591759E+04  2.17772867E+03  1.80849780E-12  4.63999999E+02
```

critic2 took 47.0 s, reading the grids included, with 16 threads (Intel(R) Xeon(R) Processor @ 2.80GHz).

The basins hold 464.000 of the cell's 464 valence electrons, and fill 1683.26 of its 1683.26 Å³. An atom's charge is the valence count that the calculation gives it, less the electrons N in its basin. Its radius is that of a sphere of the basin's volume.

| Site | Atoms | Fractional position | Valence | N | Charge (e) | Volume (Å³) | Radius (Å) |
| --- | --- | --- | --- | --- | --- | --- | --- |
| Rb1 | 2 | 0.422 0.303 0.803 | 9 | 8.153 | +0.847 | 27.54 | 1.87 |
| Rb2 | 2 | 0.576 0.705 0.626 | 9 | 8.142 | +0.858 | 28.33 | 1.89 |
| Rb3 | 2 | 0.106 0.700 0.492 | 9 | 8.137 | +0.863 | 29.99 | 1.93 |
| Rb4 | 2 | 0.934 0.297 0.709 | 9 | 8.147 | +0.853 | 27.72 | 1.88 |
| Mg1 | 2 | 0.297 0.059 0.550 | 2 | 0.333 | +1.667 | 6.16 | 1.14 |
| Mg2 | 2 | 0.692 0.957 0.800 | 2 | 0.333 | +1.667 | 6.17 | 1.14 |
| Mg3 | 2 | 0.195 0.949 0.814 | 2 | 0.329 | +1.671 | 6.27 | 1.14 |
| Mg4 | 2 | 0.809 0.041 0.557 | 2 | 0.333 | +1.667 | 6.11 | 1.13 |
| Au1 | 2 | 0.893 0.641 0.838 | 19 | 18.810 | +0.190 | 28.77 | 1.90 |
| Au2 | 1 | 0.743 0.506 0.929 | 19 | 18.842 | +0.158 | 24.96 | 1.81 |
| Au3 | 2 | 0.603 0.370 0.538 | 19 | 18.856 | +0.144 | 27.64 | 1.88 |
| Au4 | 2 | 0.341 0.626 0.891 | 19 | 18.811 | +0.189 | 29.00 | 1.91 |
| Au5 | 1 | 0.744 0.506 0.429 | 19 | 18.838 | +0.162 | 27.44 | 1.87 |
| Br1 | 2 | 0.264 0.247 0.603 | 7 | 7.820 | -0.820 | 42.42 | 2.16 |
| Br2 | 2 | 0.682 0.776 0.884 | 7 | 7.498 | -0.498 | 34.48 | 2.02 |
| Br3 | 2 | 0.238 0.747 0.752 | 7 | 7.518 | -0.518 | 37.58 | 2.08 |
| Br4 | 2 | 0.387 0.500 0.580 | 7 | 7.485 | -0.485 | 41.76 | 2.15 |
| Br5 | 2 | 0.626 0.481 0.778 | 7 | 7.461 | -0.461 | 33.33 | 2.00 |
| Br6 | 2 | 0.894 0.529 0.566 | 7 | 7.492 | -0.492 | 39.84 | 2.12 |
| Br7 | 2 | 0.098 0.490 0.810 | 7 | 7.277 | -0.277 | 32.21 | 1.97 |
| Br8 | 2 | 0.553 0.065 0.958 | 7 | 7.850 | -0.850 | 37.22 | 2.07 |
| Br9 | 2 | 0.433 0.962 0.718 | 7 | 7.851 | -0.851 | 36.14 | 2.05 |
| Br10 | 2 | 0.066 0.030 0.645 | 7 | 7.849 | -0.849 | 35.65 | 2.04 |
| Br11 | 2 | 0.318 0.872 0.980 | 7 | 7.819 | -0.819 | 36.47 | 2.06 |
| Br12 | 2 | 0.694 0.135 0.713 | 7 | 7.826 | -0.826 | 36.33 | 2.05 |
| Br13 | 2 | 0.821 0.857 0.645 | 7 | 7.829 | -0.829 | 39.06 | 2.10 |
| Br14 | 2 | 0.678 0.778 0.376 | 7 | 7.523 | -0.523 | 34.50 | 2.02 |
| Br15 | 2 | 0.560 0.057 0.465 | 7 | 7.849 | -0.849 | 36.43 | 2.06 |
| Br16 | 2 | 0.323 0.873 0.477 | 7 | 7.830 | -0.830 | 38.29 | 2.09 |

For an error bar the charges were found again in r²SCAN with lighter settings: 500 eV, a 1×1×1 mesh, a grid of 144×192×192 points and no rVV10.

```
* Integrated atomic properties
# Integrable properties 1 to 4
# Id   cp   ncp   Name  Z   mult     Volume            Pop             Lap          electrons
  1    1    1      Mg   12  --   4.17469223E+01  1.01032900E+01 -2.33430736E-01  3.33853171E-01
  2    2    2      Mg   12  --   4.17952839E+01  1.01450959E+01  1.70362618E-01  3.33528098E-01
  3    3    3      Mg   12  --   4.24902169E+01  1.02866564E+01 -1.06763710E-01  3.29888377E-01
  4    4    4      Mg   12  --   4.14008742E+01  1.03164529E+01  7.78857671E-01  3.33792315E-01
  5    5    5      Mg   12  --   4.24874956E+01  1.02663120E+01  1.12711818E-01  3.29898894E-01
  6    6    6      Mg   12  --   4.14014933E+01  1.02874065E+01  1.10605854E-01  3.33793658E-01
  7    7    7      Mg   12  --   4.17418165E+01  1.01926373E+01  1.54514272E-01  3.33855903E-01
  8    8    8      Mg   12  --   4.17964413E+01  1.01465262E+01 -9.12698738E-02  3.33524324E-01
  9    9    9      Br   35  --   2.86208253E+02  3.52089002E+01 -1.89735984E+00  7.82133028E+00
  10   10   10     Br   35  --   2.32684091E+02  3.61184424E+01 -1.89734728E+00  7.49874940E+00
  11   11   11     Br   35  --   2.53622773E+02  3.39347998E+01 -9.88781872E-01  7.51849421E+00
  12   12   12     Br   35  --   2.32650899E+02  3.48477599E+01  9.61458025E-01  7.49876419E+00
  13   13   13     Br   35  --   2.81872478E+02  3.42054768E+01  1.50577138E+00  7.48822506E+00
  14   14   14     Br   35  --   2.24977530E+02  3.41610539E+01  2.12729642E+00  7.46521160E+00
  15   15   15     Br   35  --   2.68847876E+02  3.39951997E+01 -1.58714853E-01  7.49564772E+00
  16   16   16     Br   35  --   2.17502423E+02  3.40366391E+01 -1.20536844E+00  7.27899252E+00
  17   17   17     Br   35  --   2.50999985E+02  3.45462133E+01  5.29504351E-01  7.84905795E+00
  18   18   18     Br   35  --   2.43797895E+02  3.48522325E+01  8.28119588E-01  7.85071177E+00
  19   19   19     Br   35  --   2.51052647E+02  3.47220036E+01  3.04968576E+00  7.84905665E+00
  20   20   20     Br   35  --   2.40452171E+02  3.46545913E+01  1.09473045E+00  7.84810703E+00
  21   21   21     Br   35  --   2.46101612E+02  3.48957246E+01 -3.77932247E+00  7.81917735E+00
  22   22   22     Br   35  --   2.45064147E+02  4.79112283E+01 -4.31736829E+00  7.82646704E+00
  23   23   23     Br   35  --   2.46054906E+02  3.48493171E+01 -3.36899509E+00  7.81917959E+00
  24   24   24     Br   35  --   2.63535443E+02  3.49659030E+01 -2.29750230E+00  7.83038552E+00
  25   25   25     Br   35  --   2.53555704E+02  3.43856174E+01 -4.63208939E-01  7.51840860E+00
  26   26   26     Br   35  --   2.32781551E+02  3.43464150E+01  3.68171428E-01  7.52417034E+00
  27   27   27     Br   35  --   2.86238109E+02  5.15503702E+01  1.23036470E+00  7.82133583E+00
  28   28   28     Br   35  --   2.32810658E+02  3.40253756E+01 -1.89443656E+00  7.52410903E+00
  29   29   29     Br   35  --   2.17463469E+02  3.47446106E+01  5.60877693E-01  7.27896643E+00
  30   30   30     Br   35  --   2.68807306E+02  3.41750956E+01 -1.23145188E+00  7.49564436E+00
  31   31   31     Br   35  --   2.24985736E+02  3.44219697E+01 -1.76700441E-01  7.46540323E+00
  32   32   32     Br   35  --   2.81739557E+02  3.38937842E+01 -8.33748317E-01  7.48810355E+00
  33   33   33     Br   35  --   2.45769296E+02  3.49223826E+01  1.75320280E+00  7.84799614E+00
  34   34   34     Br   35  --   2.40433088E+02  3.45237613E+01 -8.98521400E-01  7.84809853E+00
  35   35   35     Br   35  --   2.45705354E+02  3.42881952E+01 -4.77980206E-01  7.84799332E+00
  36   36   36     Br   35  --   2.43773713E+02  3.45877088E+01  3.32202932E-01  7.85069538E+00
  37   37   37     Br   35  --   2.58328867E+02  3.42615753E+01  2.19333265E-02  7.83105556E+00
  38   38   38     Br   35  --   2.63576064E+02  3.61602758E+01  6.09436854E-01  7.83035224E+00
  39   39   39     Br   35  --   2.58343385E+02  3.43760593E+01  1.48699607E-01  7.83103640E+00
  40   40   40     Br   35  --   2.45080258E+02  3.45781773E+01  8.92606024E-02  7.82646260E+00
  41   41   41     Rb   37  --   1.85936005E+02  3.76674444E+01 -1.15747739E+00  8.15023109E+00
  42   42   42     Rb   37  --   1.91258525E+02  3.50404513E+01  1.27026568E+00  8.13947322E+00
  43   43   43     Rb   37  --   2.02495832E+02  3.45149881E+01  6.58617897E-01  8.13342356E+00
  44   44   44     Rb   37  --   1.87141614E+02  3.49323048E+01  2.75897003E+00  8.14455448E+00
  45   45   45     Rb   37  --   2.02545327E+02  3.50697283E+01  8.25260685E-02  8.13342928E+00
  46   46   46     Rb   37  --   1.87164946E+02  3.52379535E+01  2.44196644E-02  8.14455804E+00
  47   47   47     Rb   37  --   1.85938331E+02  3.48751992E+01 -3.57208509E-01  8.15022037E+00
  48   48   48     Rb   37  --   1.91266589E+02  3.50469696E+01 -3.42978735E-01  8.13945654E+00
  49   49   49     Au   79  --   1.94120891E+02  7.92074916E+01  1.19226787E+00  1.88080905E+01
  50   50   50     Au   79  --   1.68352606E+02  7.68530812E+01 -8.66257574E-02  1.88412446E+01
  51   51   51     Au   79  --   1.86461243E+02  8.11127896E+01  1.20831742E-01  1.88534417E+01
  52   52   52     Au   79  --   1.95533680E+02  9.76391115E+01  6.30169058E+00  1.88067354E+01
  53   53   53     Au   79  --   1.86472150E+02  7.23043384E+01  1.86435117E+00  1.88535414E+01
  54   54   54     Au   79  --   1.85203652E+02  7.59722069E+01 -1.13890692E+00  1.88371848E+01
  55   55   55     Au   79  --   1.94078303E+02  7.61931935E+01 -2.09986357E-01  1.88080793E+01
  56   56   56     Au   79  --   1.95528453E+02  8.24103517E+01 -1.20025269E+00  1.88068136E+01
------------------------------------------------------------------------------------------------
  Sum                            1.13591759E+04  2.14296884E+03 -4.61664040E-11  4.64000002E+02
```

critic2 took 27.9 s, reading the grids included, with 16 threads (AMD EPYC).

Then they were found with those settings in the hybrid HSE06.

```
       N       E                     dE             d eps       ncg     rms          rms(c)
DAV:   1    -0.191212416978E+03   -0.19121E+03   -0.64105E+00   736   0.199E+01    0.163E+01
DAV:   2    -0.191329934136E+03   -0.11752E+00   -0.80583E-01   848   0.239E+00    0.150E+01
DAV:   3    -0.191330143348E+03   -0.20921E-03   -0.80042E-02   896   0.113E+00    0.123E+01
DAV:   4    -0.191324021117E+03    0.61222E-02   -0.30330E-02   736   0.802E-01    0.910E+00
DAV:   5    -0.191323255771E+03    0.76535E-03   -0.17097E-02   560   0.469E-01    0.706E+00
DAV:   6    -0.191323539501E+03   -0.28373E-03   -0.84057E-03   560   0.307E-01    0.536E+00
DAV:   7    -0.191323631370E+03   -0.91870E-04   -0.15327E-03   336   0.269E-01    0.416E+00
DAV:   8    -0.191323681130E+03   -0.49760E-04   -0.12533E-03   304   0.215E-01    0.310E+00
DAV:   9    -0.191323745129E+03   -0.63999E-04   -0.94520E-04   304   0.268E-01    0.236E+00
DAV:  10    -0.191323821783E+03   -0.76654E-04   -0.92525E-04   304   0.203E-01    0.177E+00
DAV:  11    -0.191323889577E+03   -0.67794E-04   -0.67815E-04   304   0.230E-01    0.135E+00
DAV:  12    -0.191323949272E+03   -0.59695E-04   -0.58312E-04   304   0.170E-01    0.996E-01
DAV:  13    -0.191323995251E+03   -0.45979E-04   -0.43179E-04   304   0.178E-01    0.757E-01
DAV:  14    -0.191324030676E+03   -0.35425E-04   -0.33474E-04   304   0.136E-01
   1 F= -.19132403E+03 E0= -.19132403E+03  d E =-.674458E-50
```

```
* Integrated atomic properties
# Integrable properties 1 to 4
# Id   cp   ncp   Name  Z   mult     Volume            Pop             Lap          electrons
  1    1    1      Mg   12  --   4.20890631E+01  1.01172013E+01 -1.99917711E-01  3.46907393E-01
  2    2    2      Mg   12  --   4.21355556E+01  1.01586671E+01  1.62165423E-01  3.46398833E-01
  3    3    3      Mg   12  --   4.28432332E+01  1.03002441E+01 -6.45796368E-02  3.42766509E-01
  4    4    4      Mg   12  --   4.17334834E+01  1.03300866E+01  7.23094607E-01  3.46645302E-01
  5    5    5      Mg   12  --   4.28403712E+01  1.02799000E+01  1.18654404E-01  3.42777197E-01
  6    6    6      Mg   12  --   4.17342455E+01  1.03010448E+01  1.00071787E-01  3.46648831E-01
  7    7    7      Mg   12  --   4.20840210E+01  1.02065559E+01  9.98784943E-02  3.46913408E-01
  8    8    8      Mg   12  --   4.21366293E+01  1.01600961E+01 -1.04718749E-01  3.46393995E-01
  9    9    9      Br   35  --   2.86079589E+02  3.52056494E+01 -1.79456281E+00  7.81721156E+00
  10   10   10     Br   35  --   2.33248454E+02  3.61241790E+01 -2.00234415E+00  7.50529605E+00
  11   11   11     Br   35  --   2.54148607E+02  3.39414960E+01 -8.93760034E-01  7.52612997E+00
  12   12   12     Br   35  --   2.33215517E+02  3.48534644E+01  1.15518462E+00  7.50532557E+00
  13   13   13     Br   35  --   2.82278563E+02  3.42145657E+01  1.35458322E+00  7.49527740E+00
  14   14   14     Br   35  --   2.25637746E+02  3.41694791E+01  2.21184919E+00  7.47376978E+00
  15   15   15     Br   35  --   2.69343829E+02  3.40023686E+01 -5.70647282E-02  7.50092023E+00
  16   16   16     Br   35  --   2.18478278E+02  3.40500575E+01 -1.99763459E+00  7.29292034E+00
  17   17   17     Br   35  --   2.50910925E+02  3.45409366E+01  6.50530800E-01  7.84495673E+00
  18   18   18     Br   35  --   2.43601840E+02  3.48463260E+01  9.17854055E-01  7.84533031E+00
  19   19   19     Br   35  --   2.50963498E+02  3.47167161E+01  3.13104195E+00  7.84495515E+00
  20   20   20     Br   35  --   2.40227347E+02  3.46486817E+01  1.08818841E+00  7.84256253E+00
  21   21   21     Br   35  --   2.46124561E+02  3.48920409E+01 -3.45569277E+00  7.81637534E+00
  22   22   22     Br   35  --   2.45046215E+02  4.79061062E+01 -4.48744589E+00  7.82177168E+00
  23   23   23     Br   35  --   2.46078516E+02  3.48456440E+01 -3.19763281E+00  7.81638438E+00
  24   24   24     Br   35  --   2.63585281E+02  3.49616121E+01 -2.32015286E+00  7.82721924E+00
  25   25   25     Br   35  --   2.54080765E+02  3.43923408E+01 -3.30267009E-01  7.52603503E+00
  26   26   26     Br   35  --   2.33122663E+02  3.43510492E+01  4.19991898E-01  7.52770638E+00
  27   27   27     Br   35  --   2.86110659E+02  5.15471108E+01  7.87689953E-01  7.81722658E+00
  28   28   28     Br   35  --   2.33154438E+02  3.40300363E+01 -1.67248270E+00  7.52767601E+00
  29   29   29     Br   35  --   2.18438802E+02  3.47580354E+01  1.21910809E-01  7.29290090E+00
  30   30   30     Br   35  --   2.69302463E+02  3.41822742E+01 -1.11380999E+00  7.50091827E+00
  31   31   31     Br   35  --   2.25645854E+02  3.44304017E+01 -1.73670599E-01  7.47395405E+00
  32   32   32     Br   35  --   2.82143942E+02  3.39028564E+01 -8.93153178E-01  7.49514922E+00
  33   33   33     Br   35  --   2.45598890E+02  3.49165305E+01  1.60886315E+00  7.84239121E+00
  34   34   34     Br   35  --   2.40208473E+02  3.45178646E+01 -8.49228380E-01  7.84254610E+00
  35   35   35     Br   35  --   2.45536092E+02  3.42823242E+01 -3.85766329E-01  7.84240234E+00
  36   36   36     Br   35  --   2.43578080E+02  3.45818118E+01  3.59127685E-01  7.84532473E+00
  37   37   37     Br   35  --   2.58159302E+02  3.42570237E+01 -9.59790307E-03  7.82631722E+00
  38   38   38     Br   35  --   2.63626262E+02  3.61559647E+01  5.81256902E-01  7.82719838E+00
  39   39   39     Br   35  --   2.58175242E+02  3.43715274E+01  8.77778256E-02  7.82631383E+00
  40   40   40     Br   35  --   2.45061083E+02  3.45730689E+01  5.27137459E-02  7.82175489E+00
  41   41   41     Rb   37  --   1.86344615E+02  3.76680841E+01 -1.07309113E+00  8.15141725E+00
  42   42   42     Rb   37  --   1.91536345E+02  3.50414359E+01  1.41195651E+00  8.14022830E+00
  43   43   43     Rb   37  --   2.02760523E+02  3.45160945E+01  6.08622172E-01  8.13373337E+00
  44   44   44     Rb   37  --   1.87348742E+02  3.49334770E+01  2.63472103E+00  8.14540530E+00
  45   45   45     Rb   37  --   2.02809152E+02  3.50707771E+01  7.16418662E-02  8.13371468E+00
  46   46   46     Rb   37  --   1.87373504E+02  3.52391633E+01 -1.55771446E-02  8.14540484E+00
  47   47   47     Rb   37  --   1.86346495E+02  3.48758128E+01 -3.26724087E-01  8.15140516E+00
  48   48   48     Rb   37  --   1.91544577E+02  3.50479649E+01 -3.32380812E-01  8.14022582E+00
  49   49   49     Au   79  --   1.92478731E+02  7.91866508E+01  8.73932507E-01  1.87889316E+01
  50   50   50     Au   79  --   1.67593146E+02  7.68424197E+01  2.04148087E-01  1.88315696E+01
  51   51   51     Au   79  --   1.85110084E+02  8.10949873E+01  3.05772544E-01  1.88357820E+01
  52   52   52     Au   79  --   1.93937526E+02  9.76175540E+01  6.46617443E+00  1.87871900E+01
  53   53   53     Au   79  --   1.85121344E+02  7.22870709E+01  2.58867157E+00  1.88358582E+01
  54   54   54     Au   79  --   1.83991589E+02  7.59605823E+01 -1.37979520E+00  1.88252600E+01
  55   55   55     Au   79  --   1.92437775E+02  7.61726547E+01 -6.54696314E-01  1.87889367E+01
  56   56   56     Au   79  --   1.93933413E+02  8.23890842E+01 -1.11232214E+00  1.87872663E+01
------------------------------------------------------------------------------------------------
  Sum                            1.13591759E+04  2.14296715E+03 -2.40423237E-11  4.64000002E+02
```

The error bar is the root of the sum of the squares of the two changes in each element's mean. It covers the settings and the choice between these two functionals, and not the choice of how to divide space.

| Element | First run (e) | Lighter settings (e) | HSE06 (e) | ± |
| --- | --- | --- | --- | --- |
| Rb | +0.855 | +0.858 | +0.857 | 0.003 |
| Mg | +1.668 | +1.667 | +1.654 | 0.013 |
| Au | +0.171 | +0.173 | +0.190 | 0.017 |
| Br | -0.674 | -0.675 | -0.675 | 0.001 |

Hirshfeld's rule divides space otherwise. It shares the density at each point among the atoms in proportion to their free, neutral densities, and usually gives smaller charges. Here it was applied to the smooth valence density of the first run.

```
* Integrated atomic properties
# Integrable properties 1 to 4
# Id   cp   ncp   Name  Z   mult     Volume            Pop             Lap          electrons
  1    1    1      Mg   12  --   1.44173592E+02  1.16793740E+01  2.33372146E+00  1.73857996E+00
  2    2    2      Mg   12  --   1.42736162E+02  1.16710812E+01  2.36983790E+00  1.73840806E+00
  3    3    3      Mg   12  --   1.46848595E+02  1.17001419E+01  2.35731139E+00  1.72272244E+00
  4    4    4      Mg   12  --   1.41485139E+02  1.16178033E+01  2.35644984E+00  1.73848148E+00
  5    5    5      Mg   12  --   1.46830170E+02  1.16823890E+01  2.34874617E+00  1.72275856E+00
  6    6    6      Mg   12  --   1.41489292E+02  1.16778423E+01  2.35610657E+00  1.73846467E+00
  7    7    7      Mg   12  --   1.44152348E+02  1.17010203E+01  2.33048706E+00  1.73864123E+00
  8    8    8      Mg   12  --   1.42736378E+02  1.19050215E+01  2.37088203E+00  1.73838609E+00
  9    9    9      Br   35  --   2.19621998E+02  3.43043795E+01 -1.05575311E+00  7.25499541E+00
  10   10   10     Br   35  --   1.94953748E+02  3.60116484E+01 -5.97235690E-01  7.08339551E+00
  11   11   11     Br   35  --   2.08052439E+02  3.41517765E+01 -6.25573570E-01  7.10120483E+00
  12   12   12     Br   35  --   1.94929401E+02  3.75422624E+01 -5.88414386E-01  7.08338295E+00
  13   13   13     Br   35  --   2.23754530E+02  3.45023923E+01 -5.08632667E-01  7.16335854E+00
  14   14   14     Br   35  --   1.93309415E+02  3.38065045E+01 -4.16588387E-01  7.16795764E+00
  15   15   15     Br   35  --   2.19939680E+02  4.28570670E+01 -5.17964120E-01  7.17996444E+00
  16   16   16     Br   35  --   1.91974363E+02  3.36187884E+01 -1.51660748E-01  7.02499629E+00
  17   17   17     Br   35  --   1.91441730E+02  3.41614307E+01 -1.29146159E+00  7.14288193E+00
  18   18   18     Br   35  --   1.86359621E+02  3.65263887E+01 -1.32574056E+00  7.13522268E+00
  19   19   19     Br   35  --   1.91474368E+02  3.83859046E+01 -1.30736379E+00  7.14287906E+00
  20   20   20     Br   35  --   1.83755042E+02  3.59444215E+01 -1.33152674E+00  7.12238126E+00
  21   21   21     Br   35  --   1.93070371E+02  3.41617129E+01 -1.15141960E+00  7.16787801E+00
  22   22   22     Br   35  --   1.92277874E+02  3.49864373E+01 -1.18432154E+00  7.16118789E+00
  23   23   23     Br   35  --   1.93040596E+02  3.42648383E+01 -1.15202421E+00  7.16786509E+00
  24   24   24     Br   35  --   2.04953480E+02  3.59971666E+01 -1.16904982E+00  7.18027626E+00
  25   25   25     Br   35  --   2.08009365E+02  3.38242508E+01 -6.24667050E-01  7.10118150E+00
  26   26   26     Br   35  --   1.93158128E+02  3.43904732E+01 -6.34510226E-01  7.09828629E+00
  27   27   27     Br   35  --   2.19629140E+02  3.47196285E+01 -1.05734271E+00  7.25501735E+00
  28   28   28     Br   35  --   1.93187428E+02  3.44812860E+01 -6.39851855E-01  7.09831541E+00
  29   29   29     Br   35  --   1.91943211E+02  3.51365889E+01 -1.43352445E-01  7.02498175E+00
  30   30   30     Br   35  --   2.19915593E+02  3.79822600E+01 -5.01575933E-01  7.17997664E+00
  31   31   31     Br   35  --   1.93311975E+02  3.39625729E+01 -4.17252078E-01  7.16804815E+00
  32   32   32     Br   35  --   2.23674226E+02  3.71903851E+01 -5.12380135E-01  7.16325301E+00
  33   33   33     Br   35  --   1.87258579E+02  3.39310766E+01 -1.32569255E+00  7.11946058E+00
  34   34   34     Br   35  --   1.83745792E+02  3.39297475E+01 -1.32306401E+00  7.12234890E+00
  35   35   35     Br   35  --   1.87218411E+02  3.42870618E+01 -1.32721260E+00  7.11942249E+00
  36   36   36     Br   35  --   1.86346382E+02  3.49377500E+01 -1.31850537E+00  7.13518641E+00
  37   37   37     Br   35  --   1.98604124E+02  3.38675211E+01 -1.18645899E+00  7.17887257E+00
  38   38   38     Br   35  --   2.04979918E+02  3.77057840E+01 -1.17643435E+00  7.18026785E+00
  39   39   39     Br   35  --   1.98612231E+02  3.37536876E+01 -1.18597393E+00  7.17891409E+00
  40   40   40     Br   35  --   1.92284301E+02  3.43645128E+01 -1.18082709E+00  7.16122136E+00
  41   41   41     Rb   37  --   2.75930678E+02  3.59517946E+01  1.80161923E+00  8.83715128E+00
  42   42   42     Rb   37  --   2.90767018E+02  3.58640929E+01  1.78834921E+00  8.82812779E+00
  43   43   43     Rb   37  --   3.23409835E+02  4.19363171E+01  1.68023737E+00  8.78980576E+00
  44   44   44     Rb   37  --   2.82948843E+02  3.62756792E+01  1.78384126E+00  8.83247989E+00
  45   45   45     Rb   37  --   3.23508040E+02  3.60100014E+01  1.67800563E+00  8.78976585E+00
  46   46   46     Rb   37  --   2.83016020E+02  3.56442997E+01  1.78197426E+00  8.83242909E+00
  47   47   47     Rb   37  --   2.75935581E+02  3.58260840E+01  1.80006349E+00  8.83718139E+00
  48   48   48     Rb   37  --   2.90777230E+02  3.62659273E+01  1.78974684E+00  8.82811849E+00
  49   49   49     Au   79  --   1.93088120E+02  7.77332831E+01 -4.62294769E-01  1.88609968E+01
  50   50   50     Au   79  --   1.69661435E+02  7.81238610E+01 -4.29970680E-01  1.89006069E+01
  51   51   51     Au   79  --   1.84454786E+02  7.74256503E+01 -5.80130405E-01  1.88743625E+01
  52   52   52     Au   79  --   1.95541012E+02  7.83249493E+01 -4.76024562E-01  1.88677930E+01
  53   53   53     Au   79  --   1.84459809E+02  8.85257168E+01 -5.96170681E-01  1.88743218E+01
  54   54   54     Au   79  --   1.81856324E+02  7.82938023E+01 -4.71021082E-01  1.88770591E+01
  55   55   55     Au   79  --   1.93054375E+02  1.05670558E+02 -5.04137302E-01  1.88610025E+01
  56   56   56     Au   79  --   1.95527697E+02  7.65342696E+01 -4.77798363E-01  1.88677721E+01
------------------------------------------------------------------------------------------------
  Sum                            1.13591759E+04  2.17772867E+03 -5.10129089E-09  4.63999999E+02
```

critic2 took 84.5 s, reading the grids included, with 16 threads (Intel(R) Xeon(R) Processor @ 2.80GHz).

| Element | Valence | Mean N | Hirshfeld charge (e) | Bader charge (e) |
| --- | --- | --- | --- | --- |
| Rb | 9 | 8.822 | +0.178 | +0.855 |
| Mg | 2 | 1.735 | +0.265 | +1.668 |
| Au | 19 | 18.873 | +0.127 | +0.171 |
| Br | 7 | 7.143 | -0.143 | -0.674 |

The nominal charges are oxidation states that were assumed with the composition, and not calculated, so they need not be this structure's. Against them the mean Bader charges are Rb +0.86 for +1 (86%), Mg +1.67 for +2 (83%), Au +0.17 for +1 (17%) and Br -0.67 for -1 (67%).

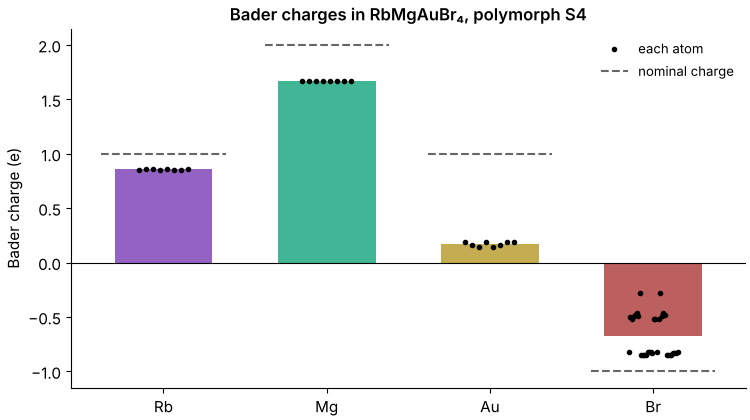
The Bader charge of each atom (dots) and each element's mean (bars), with the assumed nominal charges (dashed).

Neighbours are pairs with no third atom in the sphere that they span, and within 1.2 times either atom's nearest distance, with each distance scaled by the two covalent radii. A contact with under a fifth of the density of the densest one between the same elements is left out, as is one whose line dips twice. Along each pair's straight line the density of all electrons was interpolated, and its least value found. That lies close to the bond critical point of an unbent bond. It is low where closed shells touch, and higher where electrons are shared. Its place divides the distance into two radii.

| Pair | Distance (Å) | In the cell | Least density (e/Å³) | First radius (Å) | Second radius (Å) |
| --- | --- | --- | --- | --- | --- |
| Au3–Br4 | 2.422 | 2 | 0.622 | 1.19 | 1.24 |
| Au1–Br2 | 2.434 | 2 | 0.611 | 1.19 | 1.24 |
| Au2–Br5 | 2.434 | 2 | 0.611 | 1.19 | 1.24 |
| Au4–Br3 | 2.443 | 2 | 0.597 | 1.20 | 1.25 |
| Au1–Br7 | 2.447 | 2 | 0.588 | 1.20 | 1.25 |
| Au3–Br14 | 2.448 | 2 | 0.590 | 1.20 | 1.25 |
| Au5–Br6 | 2.452 | 2 | 0.587 | 1.20 | 1.25 |
| Au4–Br7 | 2.461 | 2 | 0.574 | 1.21 | 1.26 |
| Au1–Au2 | 2.839 | 1 | 0.299 | 1.42 | 1.42 |
| Au1–Au2 | 2.840 | 1 | 0.299 | 1.42 | 1.42 |
| Au3–Au5 | 2.900 | 2 | 0.266 | 1.45 | 1.45 |
| Mg1–Br1 | 2.533 | 2 | 0.218 | 0.94 | 1.60 |
| Mg2–Br12 | 2.577 | 2 | 0.194 | 0.95 | 1.62 |
| Mg3–Br11 | 2.591 | 2 | 0.188 | 0.96 | 1.63 |
| Mg4–Br12 | 2.596 | 2 | 0.184 | 0.96 | 1.64 |
| Mg1–Br16 | 2.622 | 2 | 0.177 | 0.97 | 1.65 |
| Mg4–Br13 | 2.625 | 1 | 0.176 | 0.97 | 1.65 |
| Mg4–Br13 | 2.626 | 1 | 0.176 | 0.97 | 1.65 |
| Mg2–Br2 | 2.627 | 2 | 0.174 | 0.97 | 1.66 |
| Mg3–Br11 | 2.635 | 1 | 0.172 | 0.97 | 1.66 |
| Mg3–Br11 | 2.636 | 1 | 0.172 | 0.98 | 1.66 |
| Mg4–Br15 | 2.643 | 2 | 0.166 | 0.98 | 1.67 |
| Mg3–Br10 | 2.651 | 2 | 0.162 | 0.98 | 1.67 |
| Mg1–Br16 | 2.655 | 2 | 0.162 | 0.98 | 1.67 |
| Mg2–Br13 | 2.655 | 2 | 0.165 | 0.98 | 1.67 |
| Mg4–Br14 | 2.694 | 2 | 0.151 | 1.00 | 1.70 |
| Mg4–Br15 | 2.697 | 2 | 0.146 | 1.00 | 1.70 |
| Mg2–Br8 | 2.705 | 2 | 0.146 | 1.00 | 1.70 |
| Mg1–Br10 | 2.716 | 2 | 0.139 | 1.00 | 1.71 |
| Mg1–Br9 | 2.729 | 2 | 0.135 | 1.01 | 1.72 |
| Mg3–Br9 | 2.729 | 2 | 0.138 | 1.01 | 1.72 |
| Mg3–Br3 | 2.746 | 2 | 0.136 | 1.02 | 1.73 |
| Mg2–Br9 | 2.764 | 2 | 0.125 | 1.02 | 1.74 |
| Mg2–Br8 | 2.765 | 1 | 0.128 | 1.02 | 1.74 |
| Mg2–Br8 | 2.766 | 1 | 0.128 | 1.02 | 1.74 |
| Mg4–Br10 | 2.772 | 2 | 0.120 | 1.03 | 1.75 |
| Mg1–Br15 | 2.828 | 2 | 0.106 | 1.05 | 1.78 |
| Mg3–Br8 | 2.828 | 2 | 0.109 | 1.05 | 1.78 |
| Rb1–Br12 | 3.241 | 2 | 0.100 | 1.56 | 1.69 |
| Rb1–Br1 | 3.322 | 1 | 0.089 | 1.56 | 1.76 |
| Rb1–Br1 | 3.323 | 1 | 0.089 | 1.56 | 1.76 |
| Rb2–Br16 | 3.426 | 1 | 0.069 | 1.64 | 1.78 |
| Rb3–Br4 | 3.427 | 2 | 0.066 | 1.64 | 1.78 |
| Rb2–Br16 | 3.427 | 1 | 0.069 | 1.64 | 1.78 |
| Rb2–Br5 | 3.443 | 1 | 0.069 | 1.65 | 1.79 |
| Rb2–Br5 | 3.444 | 1 | 0.069 | 1.65 | 1.79 |
| Rb4–Br11 | 3.447 | 2 | 0.065 | 1.65 | 1.79 |
| Rb4–Br1 | 3.454 | 2 | 0.070 | 1.62 | 1.83 |
| Rb1–Br7 | 3.461 | 2 | 0.060 | 1.66 | 1.80 |
| Rb2–Br6 | 3.461 | 2 | 0.069 | 1.63 | 1.83 |
| Rb4–Br6 | 3.469 | 1 | 0.067 | 1.63 | 1.84 |
| Rb4–Br6 | 3.470 | 1 | 0.067 | 1.63 | 1.84 |
| Rb4–Br5 | 3.475 | 2 | 0.066 | 1.63 | 1.84 |
| Rb1–Br5 | 3.481 | 2 | 0.065 | 1.64 | 1.84 |
| Rb3–Br16 | 3.517 | 2 | 0.060 | 1.65 | 1.86 |
| Rb4–Br14 | 3.518 | 1 | 0.060 | 1.65 | 1.86 |
| Rb4–Br14 | 3.519 | 1 | 0.060 | 1.65 | 1.87 |
| Rb3–Br15 | 3.533 | 1 | 0.058 | 1.66 | 1.87 |
| Rb3–Br15 | 3.534 | 1 | 0.058 | 1.66 | 1.87 |
| Rb4–Br10 | 3.536 | 1 | 0.058 | 1.66 | 1.87 |
| Rb4–Br10 | 3.537 | 1 | 0.058 | 1.66 | 1.87 |
| Rb2–Br13 | 3.550 | 1 | 0.056 | 1.67 | 1.88 |
| Rb2–Br13 | 3.551 | 1 | 0.056 | 1.67 | 1.88 |
| Rb3–Br1 | 3.554 | 2 | 0.057 | 1.67 | 1.88 |
| Rb2–Br9 | 3.558 | 1 | 0.056 | 1.67 | 1.89 |
| Rb2–Br9 | 3.560 | 1 | 0.056 | 1.67 | 1.89 |
| Rb3–Br6 | 3.583 | 1 | 0.054 | 1.68 | 1.90 |
| Rb3–Br6 | 3.584 | 1 | 0.054 | 1.68 | 1.90 |
| Rb4–Br12 | 3.592 | 2 | 0.050 | 1.69 | 1.90 |
| Rb1–Br8 | 3.624 | 1 | 0.049 | 1.70 | 1.92 |
| Rb1–Br8 | 3.625 | 1 | 0.049 | 1.70 | 1.92 |
| Rb2–Br3 | 3.650 | 2 | 0.046 | 1.72 | 1.93 |
| Rb4–Br7 | 3.667 | 1 | 0.044 | 1.72 | 1.94 |
| Rb4–Br7 | 3.668 | 1 | 0.044 | 1.72 | 1.94 |
| Rb3–Br13 | 3.686 | 1 | 0.041 | 1.73 | 1.95 |
| Rb2–Br14 | 3.688 | 1 | 0.041 | 1.73 | 1.95 |
| Rb3–Br13 | 3.689 | 1 | 0.040 | 1.73 | 1.96 |
| Rb2–Br14 | 3.690 | 1 | 0.041 | 1.73 | 1.96 |
| Rb2–Br4 | 3.743 | 2 | 0.040 | 1.76 | 1.98 |
| Rb1–Br11 | 3.818 | 1 | 0.034 | 1.79 | 2.02 |
| Rb1–Br11 | 3.821 | 1 | 0.033 | 1.80 | 2.03 |
| Rb1–Br4 | 3.837 | 1 | 0.033 | 1.80 | 2.03 |
| Rb1–Br4 | 3.844 | 1 | 0.032 | 1.81 | 2.04 |
| Rb2–Br2 | 3.862 | 1 | 0.031 | 1.82 | 2.05 |
| Rb2–Br2 | 3.863 | 1 | 0.031 | 1.82 | 2.05 |
| Rb3–Br3 | 3.880 | 2 | 0.027 | 1.82 | 2.06 |
| Rb3–Br4 | 3.894 | 1 | 0.034 | 1.83 | 2.06 |
| Rb3–Br4 | 3.900 | 1 | 0.034 | 1.83 | 2.07 |
| Rb4–Br2 | 3.933 | 1 | 0.025 | 1.85 | 2.08 |
| Rb4–Br2 | 3.936 | 1 | 0.025 | 1.85 | 2.09 |
| Rb3–Au3 | 3.439 | 2 | 0.071 | 1.65 | 1.79 |
| Rb1–Au4 | 3.477 | 1 | 0.071 | 1.67 | 1.81 |
| Rb1–Au4 | 3.478 | 1 | 0.071 | 1.67 | 1.81 |
| Rb1–Au1 | 3.664 | 2 | 0.046 | 1.76 | 1.91 |
| Rb2–Au5 | 3.858 | 1 | 0.035 | 1.81 | 2.04 |
| Rb2–Au5 | 3.859 | 1 | 0.035 | 1.81 | 2.05 |
| Rb4–Au3 | 3.874 | 1 | 0.034 | 1.82 | 2.05 |
| Rb4–Au3 | 3.875 | 1 | 0.034 | 1.82 | 2.05 |
| Rb2–Au1 | 4.133 | 1 | 0.020 | 1.94 | 2.19 |
| Rb2–Au1 | 4.134 | 1 | 0.020 | 1.94 | 2.19 |
| Rb4–Au2 | 4.216 | 1 | 0.025 | 1.94 | 2.28 |
| Rb4–Au2 | 4.219 | 1 | 0.025 | 1.94 | 2.28 |

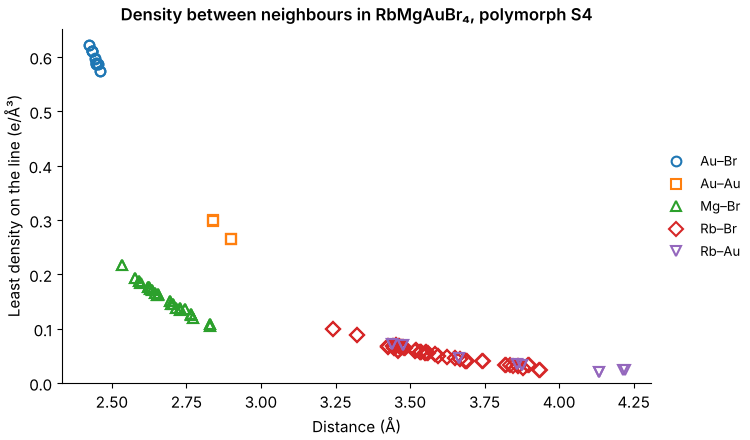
The least electron density on the straight line between each pair of neighbours, against their distance.

This is the density in e/Å³ along the densest contact of each pair of elements, against the share of the way from the first atom to the second.

| Share | Au–Br, 2.42 Å | Au–Au, 2.84 Å | Mg–Br, 2.53 Å | Rb–Br, 3.24 Å | Rb–Au, 3.44 Å |
| --- | --- | --- | --- | --- | --- |
| 0.15 | 35.3 | 19.9 | 9.04 | 5.41 | 4.37 |
| 0.20 | 13.8 | 8.44 | 2.86 | 2.42 | 2.11 |
| 0.25 | 6.6 | 3.72 | 0.931 | 1.35 | 1.11 |
| 0.30 | 3.13 | 1.71 | 0.369 | 0.692 | 0.534 |
| 0.35 | 1.57 | 0.86 | 0.229 | 0.337 | 0.247 |
| 0.40 | 0.921 | 0.494 | 0.226 | 0.172 | 0.121 |
| 0.45 | 0.675 | 0.341 | 0.279 | 0.108 | 0.0763 |
| 0.50 | 0.622 | 0.299 | 0.37 | 0.103 | 0.0746 |
| 0.55 | 0.683 | 0.341 | 0.504 | 0.144 | 0.107 |
| 0.60 | 0.833 | 0.496 | 0.702 | 0.235 | 0.183 |
| 0.65 | 1.07 | 0.869 | 0.972 | 0.4 | 0.346 |
| 0.70 | 1.43 | 1.73 | 1.35 | 0.684 | 0.724 |
| 0.75 | 2.29 | 3.77 | 2.06 | 1.13 | 1.67 |
| 0.80 | 5.94 | 8.53 | 4.83 | 1.94 | 4.28 |
| 0.85 | 24.1 | 20 | 19.7 | 5.92 | 11.4 |

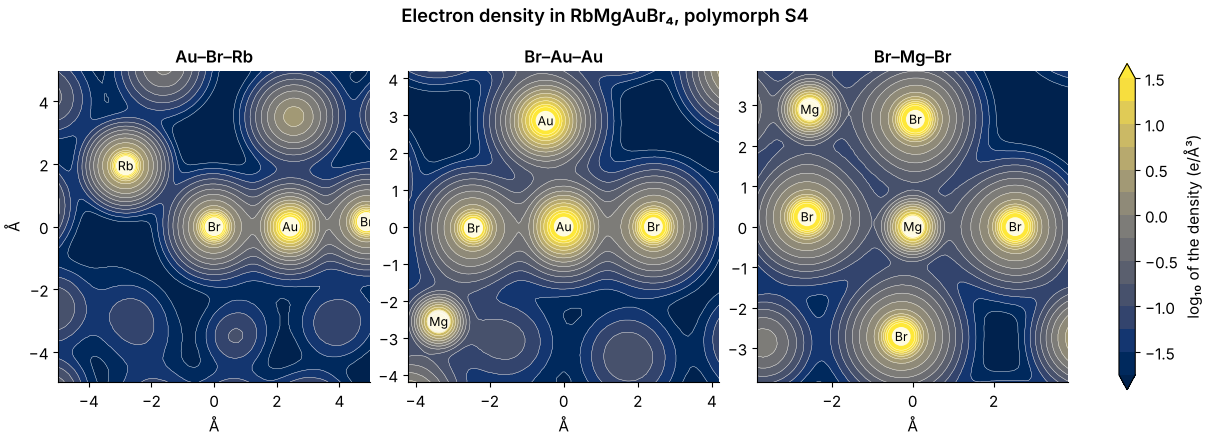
The density of all electrons in planes through Au–Br–Rb, Br–Au–Au and Br–Mg–Br, with contours a quarter of a decade apart. Atoms within 0.35 Å of a plane are labelled.

The electron localisation function, ELF, is near 1 where electrons pair, 0.5 in a uniform gas, and near 0 between closed shells. It was found from the smooth valence orbitals on a grid of 60×80×84 points, so it is only qualitative near a nucleus, and means nothing inside the cores. These are its values along the same lines.

| Share | Au–Br | Au–Au | Mg–Br | Rb–Br | Rb–Au |
| --- | --- | --- | --- | --- | --- |
| 0.25 | 0.56 | 0.54 | 0.29 | 0.89 | 0.88 |
| 0.30 | 0.45 | 0.46 | 0.52 | 0.84 | 0.81 |
| 0.35 | 0.32 | 0.37 | 0.68 | 0.64 | 0.57 |
| 0.40 | 0.23 | 0.29 | 0.78 | 0.22 | 0.17 |
| 0.45 | 0.24 | 0.22 | 0.83 | 0.05 | 0.04 |
| 0.50 | 0.39 | 0.18 | 0.85 | 0.07 | 0.05 |
| 0.55 | 0.62 | 0.21 | 0.87 | 0.31 | 0.16 |
| 0.60 | 0.76 | 0.29 | 0.88 | 0.69 | 0.31 |
| 0.65 | 0.81 | 0.38 | 0.88 | 0.84 | 0.38 |
| 0.70 | 0.81 | 0.47 | 0.87 | 0.88 | 0.42 |
| 0.75 | 0.77 | 0.56 | 0.83 | 0.89 | 0.49 |

| Pair | Mean ELF where the density is least |
| --- | --- |
| Au–Br | 0.34 |
| Au–Au | 0.18 |
| Mg–Br | 0.62 |
| Rb–Br | 0.03 |
| Rb–Au | 0.02 |

Only the outer shell of Mg counts in this ELF, which raises it beside that element even where a bond is ionic. A high value there doesn't show covalent bonding.

Its maxima above 0.6 that lie over 0.45 Å from every nucleus mark bonding pairs, lone pairs, or the closed outer shell of an anion or a cation. One this close to a heavy atom can lie inside its core. In a void with almost no density the function is unreliable. Those over 0.5 Å beyond the nearest atom's covalent radius aren't listed. This is the highest beside each site.

| Nearest site | ELF | Fractional position | Distance (Å) | Next nearest | Its distance (Å) |
| --- | --- | --- | --- | --- | --- |
| Br7 | 0.92 | 0.067 0.450 0.774 | 0.85 | Au4 | 2.77 |
| Br2 | 0.92 | 0.817 0.250 0.917 | 0.81 | Au1 | 2.75 |
| Br14 | 0.92 | 0.683 0.775 0.440 | 0.87 | Au3 | 2.82 |
| Br3 | 0.92 | 0.317 0.288 0.131 | 0.87 | Au4 | 2.82 |
| Br5 | 0.91 | 0.867 0.475 0.119 | 0.87 | Rb2 | 2.58 |
| Br4 | 0.91 | 0.133 0.538 0.226 | 0.87 | Au3 | 2.80 |
| Br6 | 0.91 | 0.900 0.475 0.607 | 0.87 | Rb4 | 2.60 |
| Br8 | 0.91 | 0.533 0.125 0.929 | 0.84 | Rb1 | 2.80 |
| Br15 | 0.91 | 0.533 0.125 0.452 | 0.87 | Rb3 | 2.72 |
| Br9 | 0.90 | 0.467 0.900 0.702 | 0.83 | Rb2 | 2.74 |
| Br13 | 0.90 | 0.767 0.825 0.619 | 0.86 | Rb2 | 2.76 |
| Br12 | 0.90 | 0.733 0.850 0.119 | 0.85 | Rb4 | 2.85 |
| Br11 | 0.90 | 0.083 0.175 0.881 | 0.84 | Rb4 | 2.93 |
| Br16 | 0.90 | 0.083 0.175 0.393 | 0.82 | Br14 | 2.88 |
| Br10 | 0.90 | 0.033 0.088 0.667 | 0.80 | Rb4 | 2.75 |
| Br1 | 0.90 | 0.233 0.725 0.310 | 0.88 | Rb3 | 2.82 |
| Rb1 | 0.90 | 0.083 0.762 0.060 | 0.78 | Br1 | 2.99 |
| Rb3 | 0.90 | 0.167 0.662 0.464 | 0.77 | Br4 | 2.98 |
| Rb2 | 0.90 | 0.633 0.688 0.667 | 0.77 | Br5 | 3.07 |
| Rb4 | 0.90 | 0.950 0.300 0.655 | 0.75 | Br14 | 2.99 |
| Au3 | 0.64 | 0.550 0.375 0.536 | 0.51 | Br4 | 2.07 |
| Au5 | 0.64 | 0.750 0.500 0.393 | 0.50 | Br6 | 2.12 |
| Au2 | 0.64 | 0.750 0.512 0.893 | 0.50 | Br5 | 2.11 |
| Au1 | 0.64 | 0.883 0.675 0.857 | 0.51 | Br2 | 2.10 |
| Au4 | 0.64 | 0.300 0.638 0.869 | 0.49 | Br3 | 2.07 |

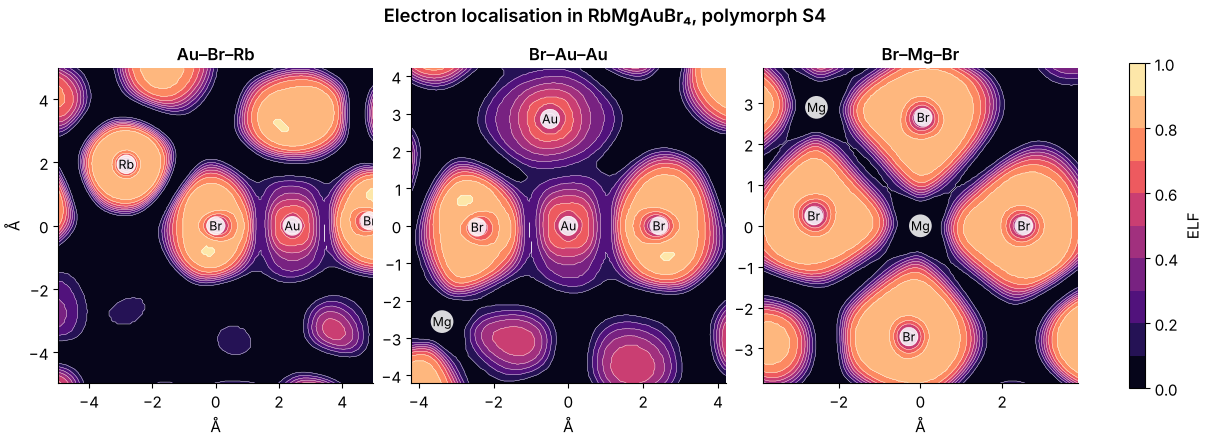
The electron localisation function of the valence electrons in planes through Au–Br–Rb, Br–Au–Au and Br–Mg–Br. Atoms within 0.35 Å of a plane are labelled, and values inside their cores mean nothing. Any specks or ragged edges where the density is low are numerical noise.

VASP averages an electron's electrostatic energy in the smooth density over a small sphere round each nucleus. Between atoms of one element, a lower energy tends to bind the core electrons more tightly. It isn't a core level, which also feels exchange and correlation, and the true shape of the atom's own shells inside its sphere. So calculated core levels can split by more or less. These are VASP's values in eV, with the atoms in order of atomic number.

```
 average (electrostatic) potential at core
       1 -43.3871       2 -43.7050       3 -43.8012       4 -43.6550       5 -43.8012
       6 -43.6552       7 -43.3870       8 -43.7054       9 -67.6481      10 -69.1667
      11 -69.1240      12 -69.1672      13 -68.4872      14 -68.7371      15 -68.4481
      16 -70.0061      17 -68.6743      18 -68.5853      19 -68.6741      20 -68.6776
      21 -68.4594      22 -68.5071      23 -68.4598      24 -68.3754      25 -69.1244
      26 -68.9339      27 -67.6478      28 -68.9330      29 -70.0060      30 -68.4480
      31 -68.7364      32 -68.4890      33 -68.6974      34 -68.6782      35 -68.6978
      36 -68.5859      37 -68.2140      38 -68.3753      39 -68.2138      40 -68.5069
      41 -59.2667      42 -59.1260      43 -59.2560      44 -59.0955      45 -59.2558
      46 -59.0953      47 -59.2666      48 -59.1262      49 -97.5687      50 -97.3703
      51 -97.2519      52 -97.4489      53 -97.2534      54 -97.1603      55 -97.5690
      56 -97.4494
```

| Site | Energy at the core (eV) | Below the element's mean (eV) | Madelung potential of the Bader charges (V) | Of the nominal charges (V) |
| --- | --- | --- | --- | --- |
| Rb1 | -59.267 | +0.08 | -5.96 | -6.55 |
| Rb2 | -59.126 | -0.06 | -6.39 | -7.81 |
| Rb3 | -59.256 | +0.07 | -6.58 | -8.48 |
| Rb4 | -59.095 | -0.09 | -6.33 | -7.60 |
| Mg1 | -43.387 | -0.25 | -12.89 | -16.23 |
| Mg2 | -43.705 | +0.07 | -11.99 | -14.92 |
| Mg3 | -43.801 | +0.16 | -12.17 | -15.28 |
| Mg4 | -43.655 | +0.02 | -12.24 | -15.44 |
| Au1 | -97.569 | +0.18 | -2.38 | -6.87 |
| Au2 | -97.370 | -0.01 | -2.64 | -5.99 |
| Au3 | -97.253 | -0.13 | -2.82 | -8.15 |
| Au4 | -97.449 | +0.07 | -2.40 | -7.73 |
| Au5 | -97.160 | -0.22 | -3.32 | -7.71 |
| Br1 | -67.648 | -1.02 | +6.21 | +6.91 |
| Br2 | -69.167 | +0.50 | +4.48 | +9.47 |
| Br3 | -69.124 | +0.45 | +4.13 | +7.72 |
| Br4 | -68.488 | -0.18 | +2.00 | +5.37 |
| Br5 | -68.737 | +0.07 | +2.69 | +8.53 |
| Br6 | -68.448 | -0.22 | +2.31 | +6.58 |
| Br7 | -70.006 | +1.33 | +1.58 | +8.42 |
| Br8 | -68.674 | 0.00 | +9.18 | +10.59 |
| Br9 | -68.586 | -0.09 | +9.08 | +10.07 |
| Br10 | -68.678 | +0.01 | +9.09 | +9.95 |
| Br11 | -68.460 | -0.21 | +8.23 | +9.86 |
| Br12 | -68.507 | -0.16 | +8.55 | +10.27 |
| Br13 | -68.375 | -0.30 | +8.06 | +9.34 |
| Br14 | -68.933 | +0.26 | +4.16 | +8.40 |
| Br15 | -68.698 | +0.03 | +9.08 | +10.12 |
| Br16 | -68.214 | -0.46 | +7.69 | +8.23 |

The Madelung potentials are Ewald sums over point charges at the other nuclei. A higher one binds electrons more tightly, but it leaves out the atom's own charge and the shapes of its neighbours, so it need not follow small shifts. Their energy, E = ½ Σ qV, is -3.19 eV per atom with the Bader charges and -5.78 with the nominal ones.

## Thermal expansion and heat capacity of polymorph S4

The phonons here are calculated in the learned interatomic potential that was used for the structure search.

A harmonic crystal doesn't expand. A real one does because its frequencies change with strain, so that straining it can lower the phonons' free energy at the cost of some elastic energy. Two routes are taken. The first expands to first order about the static structure, which gives every direction. The second finds the least of the free energy over several volumes, which also gives the bulk modulus against temperature, but it keeps the static shape of the cell at each volume. Neither includes the change of frequency that the phonons' own amplitudes bring.

### Polymorph S4

The structure (P-1, 56 atoms) was taken from DFT and relaxed again in the learned potential, since phonons need a structure at rest in the forces that are used. Its volume went from 30.058 to 29.698 Å³ per atom, a change of −1.2%, and the furthest that an atom moved within the cell was 0.078 Å. The conventional cell is then a = 9.807, b = 13.103 and c = 13.500 Å, with α = 87.3°, β = 89.9° and γ = 73.7°.

The force constants come from moving each of the 56 atoms of the primitive cell by ±0.02 Å along three axes, in a supercell of 224 atoms whose shortest repeat is 19.0 Å. On a mesh of 8×6×6 wave vectors, which avoids Γ, the frequencies reach 9.52 THz and average 3.36 THz. The lowest is 0.09 THz, so none is imaginary.

The mesh's modes are spread as follows, per atom of the crystal. Each mode is divided among the elements by their shares of its kinetic energy.

| Frequency (THz) | All | Mg | Br | Rb | Au |
| --- | --- | --- | --- | --- | --- |
| 0.00 to 0.32 | 0.0048 | 0.0002 | 0.0024 | 0.0007 | 0.0016 |
| 0.32 to 0.63 | 0.0656 | 0.0010 | 0.0301 | 0.0067 | 0.0279 |
| 0.63 to 0.95 | 0.1721 | 0.0020 | 0.0708 | 0.0244 | 0.0748 |
| 0.95 to 1.27 | 0.2219 | 0.0027 | 0.0882 | 0.0613 | 0.0697 |
| 1.27 to 1.59 | 0.2174 | 0.0040 | 0.1024 | 0.0617 | 0.0494 |
| 1.59 to 1.90 | 0.2231 | 0.0049 | 0.1238 | 0.0569 | 0.0375 |
| 1.90 to 2.22 | 0.2728 | 0.0080 | 0.1606 | 0.0641 | 0.0400 |
| 2.22 to 2.54 | 0.2201 | 0.0074 | 0.1407 | 0.0503 | 0.0218 |
| 2.54 to 2.86 | 0.2504 | 0.0096 | 0.1683 | 0.0514 | 0.0211 |
| 2.86 to 3.17 | 0.2056 | 0.0103 | 0.1552 | 0.0288 | 0.0113 |
| 3.17 to 3.49 | 0.1601 | 0.0105 | 0.1241 | 0.0123 | 0.0132 |
| 3.49 to 3.81 | 0.0914 | 0.0058 | 0.0811 | 0.0040 | 0.0005 |
| 3.81 to 4.13 | 0.0376 | 0.0031 | 0.0331 | 0.0012 | 0.0001 |
| 4.13 to 4.44 | 0.0780 | 0.0090 | 0.0671 | 0.0017 | 0.0002 |
| 4.44 to 4.76 | 0.0738 | 0.0123 | 0.0596 | 0.0017 | 0.0001 |
| 4.76 to 5.08 | 0.0387 | 0.0148 | 0.0236 | 0.0003 | 0.0000 |
| 5.08 to 5.40 | 0.0655 | 0.0199 | 0.0436 | 0.0001 | 0.0019 |
| 5.40 to 5.71 | 0.0437 | 0.0188 | 0.0247 | 0.0001 | 0.0001 |
| 5.71 to 6.03 | 0.0394 | 0.0153 | 0.0240 | 0.0001 | 0.0001 |
| 6.03 to 6.35 | 0.0899 | 0.0176 | 0.0717 | 0.0002 | 0.0005 |
| 6.35 to 6.66 | 0.0295 | 0.0229 | 0.0058 | 0.0001 | 0.0007 |
| 6.66 to 6.98 | 0.0631 | 0.0278 | 0.0231 | 0.0001 | 0.0122 |
| 6.98 to 7.30 | 0.0626 | 0.0281 | 0.0217 | 0.0001 | 0.0128 |
| 7.30 to 7.62 | 0.0944 | 0.0148 | 0.0488 | 0.0001 | 0.0308 |
| 7.62 to 7.93 | 0.0226 | 0.0198 | 0.0025 | 0.0000 | 0.0002 |
| 7.93 to 8.25 | 0.0310 | 0.0268 | 0.0040 | 0.0001 | 0.0002 |
| 8.25 to 8.57 | 0.0322 | 0.0287 | 0.0034 | 0.0000 | 0.0001 |
| 8.57 to 8.89 | 0.0213 | 0.0191 | 0.0022 | 0.0000 | 0.0000 |
| 8.89 to 9.20 | 0.0285 | 0.0255 | 0.0030 | 0.0000 | 0.0000 |
| 9.20 to 9.52 | 0.0429 | 0.0380 | 0.0048 | 0.0001 | 0.0000 |

#### Heat capacity and entropy

With x = hν/kT, a mode adds k·x²eˣ/(eˣ − 1)² to the heat capacity, k[x/(eˣ − 1) − ln(1 − e⁻ˣ)] to the entropy, and hν/2 + kT ln(1 − e⁻ˣ) to the free energy. These are averaged over the mesh, and given per atom. The mean square frequency is 16.38 THz², which corresponds to a Debye temperature of (h/k)·√(5⟨ν²⟩/3) = 251 K.

| T (K) | Free energy (meV) | Energy (meV) | Entropy (k) | Cv (k) | Cv (J/(g K)) |
| --- | --- | --- | --- | --- | --- |
| 0 | 20.82 | 20.82 | 0.0000 | 0.0000 | 0.0000 |
| 30 | 20.30 | 21.83 | 0.5927 | 0.9936 | 0.0923 |
| 40 | 19.65 | 22.85 | 0.9281 | 1.3411 | 0.1246 |
| 50 | 18.70 | 24.12 | 1.2578 | 1.6135 | 0.1499 |
| 75 | 15.17 | 28.14 | 2.0083 | 2.0788 | 0.1932 |
| 100 | 10.13 | 32.95 | 2.6481 | 2.3606 | 0.2194 |
| 125 | 3.82 | 38.24 | 3.1955 | 2.5387 | 0.2359 |
| 150 | −3.58 | 43.85 | 3.6694 | 2.6552 | 0.2467 |
| 200 | −21.15 | 55.61 | 4.4539 | 2.7899 | 0.2592 |
| 250 | −41.75 | 67.80 | 5.0848 | 2.8600 | 0.2658 |
| 300 | −64.82 | 80.21 | 5.6101 | 2.9005 | 0.2695 |
| 350 | −89.98 | 92.77 | 6.0593 | 2.9259 | 0.2719 |
| 400 | −116.95 | 105.41 | 6.4511 | 2.9427 | 0.2734 |
| 450 | −145.51 | 118.12 | 6.7984 | 2.9544 | 0.2745 |
| 500 | −175.48 | 130.87 | 7.1102 | 2.9629 | 0.2753 |
| 600 | −239.16 | 156.45 | 7.6515 | 2.9740 | 0.2763 |
| 700 | −307.12 | 182.11 | 8.1105 | 2.9808 | 0.2770 |
| 800 | −378.76 | 207.82 | 8.5088 | 2.9853 | 0.2774 |
| 900 | −453.63 | 233.56 | 8.8606 | 2.9883 | 0.2777 |
| 1000 | −531.37 | 259.32 | 9.1756 | 2.9905 | 0.2779 |

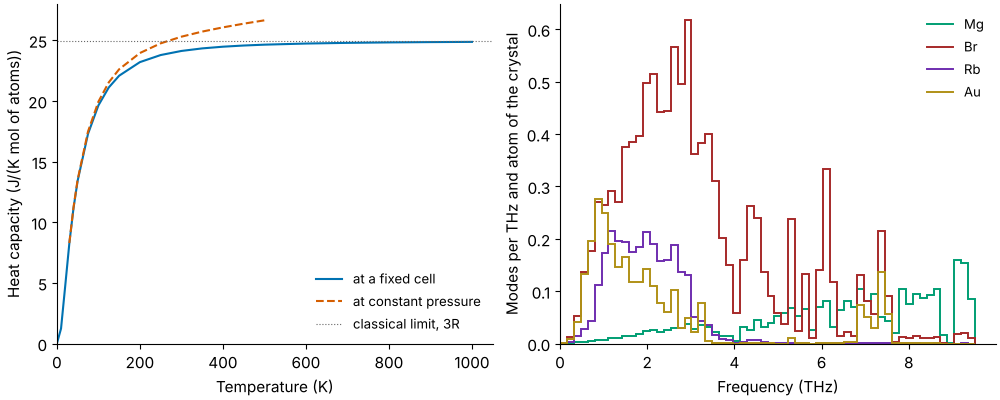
The lattice's heat capacity in S4 (left), and the density of the phonons from which it comes, divided among the elements by their shares of each mode's kinetic energy (right). The curve at constant pressure ends before the strain from warming passes 1.7% in the mean or 3% in one direction.

#### Stiffness

The cell was strained by ±0.6% in each of the six Voigt directions, with shears as engineering strains, and its atoms were relaxed each time. x, y and z are the Cartesian axes in which the conventional cell's unit vectors are a = (1.000, 0.000, 0.000), b = (0.280, 0.960, 0.000), c = (0.001, 0.049, 0.999). Stresses are in GPa, and positive in tension.

| Strain | xx | yy | zz | yz | xz | xy | Energy (meV/atom) | Largest shift (Å) |
| --- | --- | --- | --- | --- | --- | --- | --- | --- |
| +xx | 0.178 | 0.085 | 0.082 | 0.006 | 0.002 | −0.011 | 0.100 | 0.015 |
| −xx | −0.193 | −0.092 | −0.090 | −0.009 | 0.000 | 0.013 | 0.105 | 0.015 |
| +yy | 0.085 | 0.176 | 0.071 | −0.018 | 0.002 | −0.023 | 0.099 | 0.018 |
| −yy | −0.092 | −0.187 | −0.077 | 0.016 | 0.000 | 0.025 | 0.104 | 0.016 |
| +zz | 0.082 | 0.071 | 0.190 | −0.013 | 0.011 | −0.002 | 0.106 | 0.014 |
| −zz | −0.089 | −0.076 | −0.201 | 0.012 | −0.011 | 0.003 | 0.111 | 0.013 |
| +yz | 0.006 | −0.019 | −0.014 | 0.041 | −0.001 | −0.011 | 0.022 | 0.018 |
| −yz | −0.009 | 0.015 | 0.011 | −0.043 | 0.003 | 0.012 | 0.022 | 0.018 |
| +xz | −0.001 | −0.001 | 0.009 | −0.003 | 0.064 | 0.008 | 0.036 | 0.012 |
| −xz | −0.003 | −0.002 | −0.013 | 0.001 | −0.062 | −0.007 | 0.034 | 0.012 |
| +xy | −0.013 | −0.025 | −0.003 | −0.012 | 0.008 | 0.068 | 0.036 | 0.015 |
| −xy | 0.011 | 0.022 | 0.001 | 0.011 | −0.007 | −0.068 | 0.038 | 0.014 |

Each column of the stiffness is the difference between two such stresses over 0.012. So C₁₁ = (0.178 − (−0.193))/0.012 = 31.0 GPa. Making the matrix symmetric and giving it the relaxed structure's symmetry changes no entry by more than 0.1 GPa.

| C (GPa) | xx | yy | zz | yz | xz | xy |
| --- | --- | --- | --- | --- | --- | --- |
| xx | 31.0 | 14.8 | 14.3 | 1.3 | 0.2 | −2.0 |
| yy | 14.8 | 30.3 | 12.3 | −2.8 | 0.2 | −4.0 |
| zz | 14.3 | 12.3 | 32.6 | −2.1 | 1.8 | −0.4 |
| yz | 1.3 | −2.8 | −2.1 | 7.1 | −0.3 | −1.9 |
| xz | 0.2 | 0.2 | 1.8 | −0.3 | 10.5 | 1.2 |
| xy | −2.0 | −4.0 | −0.4 | −1.9 | 1.2 | 11.4 |

Its least eigenvalue is 5.1 GPa, so it resists every strain. Its inverse is the compliance S, and one over the sum of S's upper left nine entries is the static bulk modulus under even pressure, 18.6 GPa.

#### Grüneisen parameters

The force constants were calculated again in each of the twelve strained cells. A mode with eigenvector e and angular frequency ω then has γᵢ = −⟨e|∂D/∂εᵢ|e⟩/(2ω²) = −∂ln ω/∂εᵢ, where D is the dynamical matrix, and its volume parameter is the mean of γ along x, y and z. The optical modes at Γ are these. Modes within 0.005 THz share their mean. No separate long-range electric term is added to the phonons, so the splitting of longitudinal from transverse optical modes is missing at Γ and rough near it.

| Mode | THz | Mostly | γ xx | γ yy | γ zz | γ volume |
| --- | --- | --- | --- | --- | --- | --- |
| 4 | 0.54 | Br 51% | −1.89 | 1.74 | 1.38 | 0.41 |
| 5 | 0.65 | Br 55% | 0.92 | 2.09 | 2.37 | 1.79 |
| 6 | 0.73 | Au 59% | 2.29 | 1.78 | 2.61 | 2.23 |
| 7 | 0.76 | Br 45% | 2.36 | 1.85 | 3.59 | 2.60 |
| 8 | 0.76 | Au 48% | 2.36 | 1.85 | 3.59 | 2.60 |
| 9 | 0.79 | Au 43% | 1.00 | 2.09 | 1.36 | 1.49 |
| 10 | 0.82 | Au 44% | 4.52 | 4.08 | 4.04 | 4.21 |
| 11 | 0.84 | Br 48% | 2.38 | 3.26 | 2.40 | 2.68 |
| 12 | 0.88 | Br 43% | 1.78 | 1.41 | 3.42 | 2.21 |
| 13 | 0.88 | Au 50% | 1.78 | 1.41 | 3.42 | 2.21 |
| 14 | 0.91 | Au 47% | 2.03 | 1.90 | 2.92 | 2.28 |
| 15 | 0.95 | Au 41% | 1.47 | 2.36 | 2.70 | 2.18 |
| 16 | 0.97 | Au 35% | 3.73 | 3.73 | 4.90 | 4.12 |
| 17 | 1.02 | Br 54% | 2.19 | 1.36 | 3.02 | 2.19 |
| 18 | 1.05 | Br 43% | 1.91 | 2.25 | 3.30 | 2.49 |
| 19 | 1.07 | Au 34% | 1.30 | 1.25 | 1.54 | 1.36 |
| 20 | 1.13 | Br 45% | 2.20 | 1.92 | 2.08 | 2.07 |
| 21 | 1.13 | Au 46% | 2.20 | 1.92 | 2.08 | 2.07 |
| 22 | 1.17 | Br 47% | 1.76 | 1.87 | 1.38 | 1.67 |
| 23 | 1.18 | Rb 39% | 2.00 | 2.13 | 2.63 | 2.25 |
| 24 | 1.24 | Au 39% | 3.85 | 3.25 | 3.46 | 3.52 |
| 25 | 1.26 | Rb 56% | 2.41 | 3.02 | 1.46 | 2.30 |
| 26 | 1.27 | Rb 41% | 2.07 | 1.94 | 2.48 | 2.16 |
| 27 | 1.28 | Br 47% | 2.07 | 1.94 | 2.48 | 2.16 |
| 28 | 1.31 | Rb 47% | 1.99 | 1.89 | 1.87 | 1.91 |
| 29 | 1.34 | Br 43% | 2.73 | 3.34 | 2.67 | 2.91 |
| 30 | 1.40 | Rb 42% | 2.24 | 2.02 | 1.33 | 1.86 |
| 31 | 1.40 | Br 44% | 1.10 | 2.01 | 1.90 | 1.67 |
| 32 | 1.43 | Br 47% | 1.13 | 1.47 | 0.80 | 1.14 |
| 33 | 1.47 | Au 38% | 1.63 | 1.58 | 1.62 | 1.61 |
| 34 | 1.50 | Br 58% | 1.67 | 2.46 | 1.53 | 1.88 |
| 35 | 1.52 | Br 42% | 1.62 | 1.78 | 1.38 | 1.59 |
| 36 | 1.52 | Br 43% | 1.62 | 1.78 | 1.38 | 1.59 |
| 37 | 1.53 | Br 49% | 1.28 | 1.26 | 1.81 | 1.45 |
| 38 | 1.55 | Br 69% | 1.51 | 1.93 | 1.32 | 1.59 |
| 39 | 1.60 | Br 54% | 1.78 | 2.00 | 1.40 | 1.73 |
| 40 | 1.63 | Br 58% | 1.37 | 1.34 | 1.16 | 1.29 |
| 41 | 1.65 | Br 49% | 1.68 | 1.59 | 1.41 | 1.56 |
| 42 | 1.65 | Br 66% | 1.68 | 1.59 | 1.41 | 1.56 |
| 43 | 1.69 | Br 75% | 1.99 | 2.30 | 1.73 | 2.01 |
| 44 | 1.70 | Br 54% | 1.76 | 1.38 | 1.77 | 1.64 |
| 45 | 1.77 | Br 51% | 1.50 | 1.95 | 1.77 | 1.74 |
| 46 | 1.79 | Br 45% | 1.16 | 1.49 | 1.24 | 1.30 |
| 47 | 1.81 | Br 79% | 1.90 | 1.90 | 1.46 | 1.75 |
| 48 | 1.83 | Br 53% | 1.76 | 1.69 | 1.27 | 1.57 |
| 49 | 1.85 | Br 40% | 2.26 | 2.05 | 1.37 | 1.89 |
| 50 | 1.87 | Br 54% | 1.63 | 1.64 | 1.92 | 1.73 |
| 51 | 1.90 | Br 55% | 1.74 | 1.91 | 1.87 | 1.84 |
| 52 | 1.91 | Br 63% | 1.20 | 1.07 | 1.16 | 1.14 |
| 53 | 1.96 | Br 47% | 3.03 | 3.11 | 2.30 | 2.81 |
| 54 | 1.97 | Br 58% | 1.27 | 1.51 | 1.33 | 1.37 |
| 55 | 1.99 | Br 53% | 1.52 | 1.90 | 1.23 | 1.55 |
| 56 | 2.01 | Br 59% | 1.40 | 1.40 | 1.51 | 1.43 |
| 57 | 2.02 | Br 51% | 2.14 | 1.89 | 1.34 | 1.79 |
| 58 | 2.03 | Br 49% | 2.14 | 1.31 | 1.39 | 1.61 |
| 59 | 2.05 | Br 73% | 1.95 | 1.24 | 1.20 | 1.47 |
| 60 | 2.07 | Br 59% | 1.27 | 1.67 | 2.06 | 1.67 |
| 61 | 2.10 | Br 60% | 1.37 | 1.50 | 1.17 | 1.35 |
| 62 | 2.15 | Br 53% | 1.35 | 1.40 | 1.23 | 1.33 |
| 63 | 2.16 | Br 49% | 1.82 | 1.74 | 1.81 | 1.79 |
| 64 | 2.18 | Br 58% | 2.12 | 2.01 | 1.51 | 1.88 |
| 65 | 2.21 | Br 69% | 1.74 | 1.30 | 0.76 | 1.26 |
| 66 | 2.23 | Br 81% | 1.22 | 1.29 | 1.91 | 1.47 |
| 67 | 2.25 | Br 66% | 1.67 | 1.64 | 1.27 | 1.52 |
| 68 | 2.27 | Br 52% | 1.41 | 1.14 | 1.13 | 1.23 |
| 69 | 2.30 | Br 71% | 1.49 | 1.44 | 1.16 | 1.36 |
| 70 | 2.31 | Br 75% | 2.10 | 2.41 | 1.44 | 1.98 |
| 71 | 2.37 | Br 60% | 1.94 | 1.98 | 1.45 | 1.79 |
| 72 | 2.38 | Br 63% | 1.95 | 1.95 | 1.72 | 1.87 |
| 73 | 2.41 | Br 67% | 1.65 | 1.70 | 1.00 | 1.45 |
| 74 | 2.43 | Br 74% | 1.34 | 1.90 | 1.27 | 1.50 |
| 75 | 2.45 | Br 57% | 2.75 | 1.51 | 1.57 | 1.95 |
| 76 | 2.47 | Br 61% | 1.74 | 1.72 | 1.39 | 1.62 |
| 77 | 2.49 | Br 70% | 1.55 | 1.13 | 1.13 | 1.27 |
| 78 | 2.53 | Br 66% | 2.72 | 1.79 | 1.93 | 2.15 |
| 79 | 2.53 | Br 74% | 2.72 | 1.79 | 1.93 | 2.15 |
| 80 | 2.55 | Br 66% | 1.94 | 1.70 | 1.28 | 1.64 |
| 81 | 2.55 | Br 43% | 1.94 | 1.70 | 1.28 | 1.64 |
| 82 | 2.56 | Br 71% | 2.35 | 1.57 | 1.30 | 1.74 |
| 83 | 2.63 | Br 70% | 1.48 | 2.48 | 1.80 | 1.92 |
| 84 | 2.65 | Br 48% | 1.40 | 1.89 | 1.63 | 1.64 |
| 85 | 2.65 | Br 77% | 1.40 | 1.89 | 1.63 | 1.64 |
| 86 | 2.68 | Br 63% | 1.93 | 1.51 | 1.86 | 1.77 |
| 87 | 2.69 | Br 55% | 2.35 | 2.09 | 1.03 | 1.82 |
| 88 | 2.71 | Br 69% | 1.93 | 1.08 | 1.43 | 1.48 |
| 89 | 2.71 | Br 73% | 1.93 | 1.08 | 1.43 | 1.48 |
| 90 | 2.76 | Br 58% | 1.88 | 1.41 | 1.75 | 1.68 |
| 91 | 2.79 | Br 67% | 2.21 | 2.10 | 1.58 | 1.97 |
| 92 | 2.80 | Br 74% | 1.94 | 1.74 | 1.49 | 1.73 |
| 93 | 2.84 | Br 62% | 2.12 | 1.45 | 1.46 | 1.68 |
| 94 | 2.85 | Br 86% | 2.12 | 1.45 | 1.46 | 1.68 |
| 95 | 2.89 | Br 73% | 1.57 | 1.40 | 1.54 | 1.50 |
| 96 | 2.90 | Br 80% | 1.83 | 1.47 | 1.17 | 1.49 |
| 97 | 2.91 | Br 78% | 1.07 | 1.28 | 0.88 | 1.08 |
| 98 | 2.94 | Br 79% | 1.34 | 1.00 | 0.97 | 1.11 |
| 99 | 2.99 | Br 70% | 1.61 | 1.64 | 1.38 | 1.55 |
| 100 | 3.01 | Br 87% | 1.97 | 1.36 | 1.47 | 1.60 |
| 101 | 3.04 | Br 69% | 1.99 | 1.06 | 1.44 | 1.50 |
| 102 | 3.04 | Br 76% | 1.99 | 1.06 | 1.44 | 1.50 |
| 103 | 3.08 | Br 83% | 2.74 | 0.96 | 1.67 | 1.79 |
| 104 | 3.11 | Br 66% | 1.02 | 1.49 | 1.42 | 1.31 |
| 105 | 3.16 | Br 82% | 0.40 | 0.45 | 0.77 | 0.54 |
| 106 | 3.24 | Au 47% | 0.99 | 0.64 | 0.87 | 0.83 |
| 107 | 3.25 | Br 81% | 1.67 | 0.79 | 1.56 | 1.34 |
| 108 | 3.27 | Br 66% | 1.57 | 0.92 | 1.43 | 1.30 |
| 109 | 3.29 | Br 80% | 0.73 | 0.94 | 1.16 | 0.95 |
| 110 | 3.33 | Br 90% | 1.23 | 1.25 | 2.05 | 1.51 |
| 111 | 3.37 | Br 75% | 1.41 | 1.26 | 0.97 | 1.21 |
| 112 | 3.38 | Br 85% | 1.30 | 1.18 | 0.94 | 1.14 |
| 113 | 3.41 | Br 93% | 1.28 | 1.01 | 1.60 | 1.30 |
| 114 | 3.49 | Br 87% | 0.80 | 0.37 | 1.07 | 0.75 |
| 115 | 3.54 | Br 91% | 1.05 | 1.15 | 1.25 | 1.15 |
| 116 | 3.60 | Br 81% | 1.13 | 0.85 | 1.41 | 1.13 |
| 117 | 3.70 | Br 92% | 0.84 | 0.70 | 1.29 | 0.94 |
| 118 | 3.75 | Br 84% | 1.18 | 0.49 | 0.86 | 0.85 |
| 119 | 3.79 | Br 94% | 0.85 | 0.98 | 1.31 | 1.05 |
| 120 | 3.81 | Br 78% | 1.33 | 0.53 | 0.42 | 0.76 |
| 121 | 4.25 | Br 77% | 3.53 | 0.42 | 2.19 | 2.05 |
| 122 | 4.31 | Br 90% | 0.59 | 0.97 | 0.65 | 0.74 |
| 123 | 4.34 | Br 97% | 0.54 | 0.90 | 0.88 | 0.77 |
| 124 | 4.41 | Br 91% | 1.33 | 0.75 | 1.08 | 1.05 |
| 125 | 4.46 | Br 75% | 3.43 | 0.36 | 1.41 | 1.73 |
| 126 | 4.54 | Br 86% | 2.16 | 0.54 | 1.27 | 1.32 |
| 127 | 4.59 | Br 69% | 6.02 | 0.00 | 1.74 | 2.59 |
| 128 | 4.64 | Br 86% | 1.57 | 0.40 | 1.15 | 1.04 |
| 129 | 4.69 | Br 68% | 4.54 | 0.36 | 1.62 | 2.17 |
| 130 | 4.77 | Br 90% | 2.70 | 0.36 | 1.03 | 1.36 |
| 131 | 4.98 | Br 56% | 6.19 | 0.40 | 2.20 | 2.93 |
| 132 | 5.04 | Br 65% | 4.99 | 0.41 | 1.72 | 2.37 |
| 133 | 5.32 | Br 94% | 0.10 | 0.57 | 0.14 | 0.27 |
| 134 | 5.32 | Br 94% | 0.10 | 0.57 | 0.14 | 0.27 |
| 135 | 5.43 | Mg 70% | 2.55 | −0.04 | 2.98 | 1.83 |
| 136 | 5.62 | Mg 79% | 2.98 | 0.19 | 2.78 | 1.98 |
| 137 | 5.67 | Br 99% | 0.23 | 0.00 | 0.33 | 0.19 |
| 138 | 5.97 | Br 53% | 0.92 | 0.41 | 1.46 | 0.93 |
| 139 | 6.01 | Br 78% | 0.97 | 0.31 | 0.84 | 0.71 |
| 140 | 6.04 | Br 59% | 1.81 | 0.30 | 1.32 | 1.14 |
| 141 | 6.08 | Br 94% | 0.22 | 0.45 | 0.21 | 0.30 |
| 142 | 6.10 | Br 62% | 0.85 | 0.39 | 1.16 | 0.80 |
| 143 | 6.13 | Br 79% | 1.13 | 0.45 | 0.78 | 0.79 |
| 144 | 6.23 | Br 98% | 0.36 | 0.30 | 0.43 | 0.36 |
| 145 | 6.37 | Mg 84% | 1.56 | 0.71 | 1.84 | 1.37 |
| 146 | 6.64 | Mg 80% | −0.18 | 1.64 | 0.73 | 0.73 |
| 147 | 6.83 | Mg 82% | 0.61 | 0.72 | 1.83 | 1.05 |
| 148 | 6.85 | Br 50% | −0.22 | 0.56 | −0.12 | 0.07 |
| 149 | 6.97 | Br 58% | −0.20 | 0.07 | 0.16 | 0.01 |
| 150 | 7.05 | Mg 58% | −0.12 | 1.08 | −0.30 | 0.22 |
| 151 | 7.12 | Mg 89% | 0.88 | 0.80 | 0.98 | 0.89 |
| 152 | 7.13 | Br 56% | 0.16 | 0.06 | 0.23 | 0.15 |
| 153 | 7.22 | Mg 45% | 0.72 | 0.49 | 1.00 | 0.74 |
| 154 | 7.34 | Br 61% | 0.27 | 0.54 | 0.10 | 0.30 |
| 155 | 7.39 | Br 57% | 0.28 | 0.50 | 0.14 | 0.31 |
| 156 | 7.43 | Br 57% | 0.32 | 0.48 | 0.19 | 0.33 |
| 157 | 7.46 | Mg 48% | 0.54 | 0.49 | 0.75 | 0.60 |
| 158 | 7.59 | Br 60% | 0.35 | 0.12 | 0.50 | 0.33 |
| 159 | 7.83 | Mg 90% | −0.11 | 0.75 | 0.55 | 0.40 |
| 160 | 7.94 | Mg 86% | −0.35 | 0.95 | 0.78 | 0.46 |
| 161 | 8.09 | Mg 86% | 0.18 | 0.78 | 1.04 | 0.67 |
| 162 | 8.42 | Mg 90% | 0.48 | 0.88 | 0.86 | 0.74 |
| 163 | 8.54 | Mg 89% | −0.01 | 0.17 | 1.71 | 0.62 |
| 164 | 8.73 | Mg 90% | 0.11 | 0.06 | 2.01 | 0.72 |
| 165 | 9.10 | Mg 91% | 0.25 | 1.07 | 0.50 | 0.61 |
| 166 | 9.19 | Mg 90% | 0.02 | 1.07 | 0.29 | 0.46 |
| 167 | 9.21 | Mg 87% | −0.11 | 0.62 | −0.05 | 0.15 |
| 168 | 9.40 | Mg 89% | −0.09 | 0.77 | 0.05 | 0.24 |

Over the whole mesh, with the branches numbered by frequency at each wave vector:

| Branch | Range (THz) | Mean γ | Its standard deviation | Heat capacity at 300 K (k) | Mostly |
| --- | --- | --- | --- | --- | --- |
| 1 | 0.09 to 0.53 | 1.65 | 0.62 | 0.993 | Br 48% |
| 2 | 0.13 to 0.57 | 1.82 | 0.54 | 1.000 | Br 46% |
| 3 | 0.23 to 0.62 | 1.66 | 0.63 | 0.999 | Br 46% |
| 4 | 0.53 to 0.68 | 1.74 | 0.55 | 0.999 | Au 46% |
| 5 | 0.58 to 0.72 | 2.10 | 0.39 | 0.999 | Au 46% |
| 6 | 0.64 to 0.76 | 2.26 | 0.40 | 0.999 | Au 46% |
| 7 | 0.69 to 0.80 | 2.40 | 0.54 | 0.999 | Au 47% |
| 8 | 0.74 to 0.82 | 2.40 | 0.63 | 0.999 | Au 45% |
| 9 | 0.78 to 0.84 | 2.21 | 0.45 | 0.999 | Au 45% |
| 10 | 0.80 to 0.88 | 2.23 | 0.44 | 0.999 | Au 44% |
| 11 | 0.82 to 0.90 | 2.27 | 0.45 | 0.998 | Au 44% |
| 12 | 0.86 to 0.94 | 2.41 | 0.59 | 0.998 | Br 41% |
| 13 | 0.88 to 0.96 | 2.59 | 0.81 | 0.998 | Br 41% |
| 14 | 0.91 to 0.99 | 2.63 | 0.84 | 0.998 | Br 39% |
| 15 | 0.94 to 1.00 | 2.90 | 1.06 | 0.998 | Au 37% |
| 16 | 0.97 to 1.02 | 2.70 | 0.92 | 0.998 | Au 39% |
| 17 | 1.00 to 1.06 | 2.14 | 0.51 | 0.998 | Au 38% |
| 18 | 1.02 to 1.09 | 2.09 | 0.50 | 0.998 | Br 40% |
| 19 | 1.04 to 1.12 | 2.13 | 0.63 | 0.998 | Br 41% |
| 20 | 1.07 to 1.15 | 2.21 | 0.67 | 0.997 | Br 40% |
| 21 | 1.08 to 1.16 | 2.21 | 0.61 | 0.997 | Br 40% |
| 22 | 1.11 to 1.19 | 2.47 | 0.60 | 0.997 | Br 41% |
| 23 | 1.15 to 1.22 | 2.29 | 0.61 | 0.997 | Br 42% |
| 24 | 1.17 to 1.24 | 2.35 | 0.79 | 0.997 | Br 42% |
| 25 | 1.20 to 1.26 | 2.17 | 0.60 | 0.997 | Br 42% |
| 26 | 1.22 to 1.29 | 2.01 | 0.39 | 0.997 | Br 41% |
| 27 | 1.25 to 1.33 | 1.94 | 0.51 | 0.996 | Br 42% |
| 28 | 1.28 to 1.35 | 1.96 | 0.48 | 0.996 | Br 42% |
| 29 | 1.30 to 1.38 | 1.87 | 0.41 | 0.996 | Br 42% |
| 30 | 1.34 to 1.41 | 1.79 | 0.35 | 0.996 | Br 44% |
| 31 | 1.37 to 1.43 | 1.84 | 0.37 | 0.996 | Br 46% |
| 32 | 1.38 to 1.46 | 1.72 | 0.24 | 0.996 | Br 46% |
| 33 | 1.42 to 1.49 | 1.70 | 0.26 | 0.996 | Br 49% |
| 34 | 1.44 to 1.52 | 1.79 | 0.33 | 0.995 | Br 47% |
| 35 | 1.46 to 1.54 | 1.87 | 0.43 | 0.995 | Br 50% |
| 36 | 1.49 to 1.56 | 1.90 | 0.42 | 0.995 | Br 51% |
| 37 | 1.52 to 1.57 | 1.83 | 0.38 | 0.995 | Br 51% |
| 38 | 1.54 to 1.60 | 1.86 | 0.42 | 0.995 | Br 53% |
| 39 | 1.57 to 1.63 | 1.78 | 0.31 | 0.995 | Br 53% |
| 40 | 1.59 to 1.65 | 1.72 | 0.29 | 0.994 | Br 55% |
| 41 | 1.61 to 1.68 | 1.64 | 0.19 | 0.994 | Br 57% |
| 42 | 1.63 to 1.71 | 1.67 | 0.21 | 0.994 | Br 57% |
| 43 | 1.66 to 1.73 | 1.67 | 0.17 | 0.994 | Br 55% |
| 44 | 1.68 to 1.75 | 1.68 | 0.17 | 0.994 | Br 56% |
| 45 | 1.71 to 1.78 | 1.71 | 0.20 | 0.993 | Br 55% |
| 46 | 1.73 to 1.81 | 1.77 | 0.37 | 0.993 | Br 54% |
| 47 | 1.77 to 1.84 | 1.74 | 0.25 | 0.993 | Br 56% |
| 48 | 1.80 to 1.86 | 1.69 | 0.18 | 0.993 | Br 55% |
| 49 | 1.82 to 1.88 | 1.68 | 0.19 | 0.993 | Br 55% |
| 50 | 1.84 to 1.91 | 1.66 | 0.21 | 0.993 | Br 55% |
| 51 | 1.87 to 1.93 | 1.56 | 0.19 | 0.992 | Br 55% |
| 52 | 1.90 to 1.95 | 1.48 | 0.21 | 0.992 | Br 54% |
| 53 | 1.92 to 1.97 | 1.46 | 0.21 | 0.992 | Br 53% |
| 54 | 1.94 to 1.98 | 1.56 | 0.27 | 0.992 | Br 55% |
| 55 | 1.96 to 2.01 | 1.50 | 0.22 | 0.992 | Br 57% |
| 56 | 1.98 to 2.03 | 1.59 | 0.21 | 0.991 | Br 58% |
| 57 | 2.01 to 2.04 | 1.63 | 0.20 | 0.991 | Br 58% |
| 58 | 2.03 to 2.07 | 1.58 | 0.21 | 0.991 | Br 60% |
| 59 | 2.04 to 2.09 | 1.56 | 0.23 | 0.991 | Br 60% |
| 60 | 2.06 to 2.11 | 1.54 | 0.21 | 0.991 | Br 59% |
| 61 | 2.08 to 2.13 | 1.56 | 0.21 | 0.991 | Br 58% |
| 62 | 2.09 to 2.15 | 1.60 | 0.20 | 0.990 | Br 60% |
| 63 | 2.11 to 2.18 | 1.65 | 0.20 | 0.990 | Br 61% |
| 64 | 2.14 to 2.21 | 1.63 | 0.22 | 0.990 | Br 63% |
| 65 | 2.17 to 2.22 | 1.59 | 0.27 | 0.990 | Br 64% |
| 66 | 2.18 to 2.25 | 1.62 | 0.23 | 0.990 | Br 64% |
| 67 | 2.21 to 2.28 | 1.57 | 0.18 | 0.989 | Br 65% |
| 68 | 2.23 to 2.29 | 1.60 | 0.21 | 0.989 | Br 64% |
| 69 | 2.25 to 2.32 | 1.63 | 0.17 | 0.989 | Br 66% |
| 70 | 2.28 to 2.34 | 1.65 | 0.21 | 0.989 | Br 63% |
| 71 | 2.30 to 2.37 | 1.70 | 0.18 | 0.988 | Br 61% |
| 72 | 2.32 to 2.40 | 1.71 | 0.20 | 0.988 | Br 61% |
| 73 | 2.36 to 2.42 | 1.77 | 0.24 | 0.988 | Br 64% |
| 74 | 2.38 to 2.45 | 1.81 | 0.27 | 0.988 | Br 66% |
| 75 | 2.42 to 2.49 | 1.72 | 0.24 | 0.987 | Br 64% |
| 76 | 2.45 to 2.51 | 1.69 | 0.23 | 0.987 | Br 64% |
| 77 | 2.48 to 2.53 | 1.73 | 0.22 | 0.987 | Br 64% |
| 78 | 2.50 to 2.55 | 1.70 | 0.24 | 0.987 | Br 64% |
| 79 | 2.52 to 2.57 | 1.72 | 0.22 | 0.986 | Br 64% |
| 80 | 2.54 to 2.58 | 1.71 | 0.20 | 0.986 | Br 62% |
| 81 | 2.55 to 2.60 | 1.67 | 0.17 | 0.986 | Br 62% |
| 82 | 2.57 to 2.61 | 1.65 | 0.18 | 0.986 | Br 61% |
| 83 | 2.59 to 2.64 | 1.69 | 0.18 | 0.986 | Br 63% |
| 84 | 2.60 to 2.66 | 1.63 | 0.17 | 0.985 | Br 67% |
| 85 | 2.63 to 2.68 | 1.66 | 0.15 | 0.985 | Br 67% |
| 86 | 2.66 to 2.71 | 1.72 | 0.22 | 0.985 | Br 67% |
| 87 | 2.68 to 2.74 | 1.66 | 0.21 | 0.985 | Br 68% |
| 88 | 2.70 to 2.77 | 1.57 | 0.18 | 0.984 | Br 69% |
| 89 | 2.71 to 2.79 | 1.68 | 0.21 | 0.984 | Br 70% |
| 90 | 2.74 to 2.81 | 1.58 | 0.20 | 0.984 | Br 73% |
| 91 | 2.77 to 2.84 | 1.61 | 0.18 | 0.983 | Br 72% |
| 92 | 2.80 to 2.87 | 1.53 | 0.17 | 0.983 | Br 75% |
| 93 | 2.82 to 2.90 | 1.50 | 0.16 | 0.983 | Br 76% |
| 94 | 2.85 to 2.92 | 1.46 | 0.19 | 0.982 | Br 76% |
| 95 | 2.87 to 2.94 | 1.51 | 0.20 | 0.982 | Br 74% |
| 96 | 2.90 to 2.95 | 1.52 | 0.20 | 0.982 | Br 73% |
| 97 | 2.91 to 2.97 | 1.53 | 0.16 | 0.982 | Br 74% |
| 98 | 2.93 to 2.99 | 1.51 | 0.17 | 0.981 | Br 73% |
| 99 | 2.97 to 3.01 | 1.57 | 0.22 | 0.981 | Br 74% |
| 100 | 2.99 to 3.04 | 1.57 | 0.19 | 0.981 | Br 72% |
| 101 | 3.01 to 3.08 | 1.55 | 0.16 | 0.981 | Br 78% |
| 102 | 3.03 to 3.12 | 1.51 | 0.18 | 0.980 | Br 80% |
| 103 | 3.05 to 3.17 | 1.47 | 0.20 | 0.980 | Br 79% |
| 104 | 3.10 to 3.20 | 1.29 | 0.21 | 0.979 | Br 78% |
| 105 | 3.15 to 3.23 | 0.97 | 0.20 | 0.979 | Br 66% |
| 106 | 3.20 to 3.25 | 0.87 | 0.14 | 0.978 | Br 49% |
| 107 | 3.25 to 3.31 | 1.16 | 0.09 | 0.977 | Br 80% |
| 108 | 3.26 to 3.33 | 1.20 | 0.13 | 0.977 | Br 80% |
| 109 | 3.29 to 3.36 | 1.09 | 0.11 | 0.977 | Br 83% |
| 110 | 3.32 to 3.38 | 1.19 | 0.13 | 0.976 | Br 87% |
| 111 | 3.34 to 3.42 | 1.05 | 0.14 | 0.976 | Br 85% |
| 112 | 3.37 to 3.48 | 1.14 | 0.14 | 0.975 | Br 83% |
| 113 | 3.38 to 3.52 | 1.17 | 0.16 | 0.975 | Br 85% |
| 114 | 3.48 to 3.57 | 1.02 | 0.18 | 0.974 | Br 89% |
| 115 | 3.52 to 3.63 | 1.01 | 0.09 | 0.973 | Br 88% |
| 116 | 3.60 to 3.68 | 1.02 | 0.07 | 0.972 | Br 88% |
| 117 | 3.63 to 3.70 | 0.95 | 0.07 | 0.972 | Br 90% |
| 118 | 3.69 to 3.84 | 0.94 | 0.07 | 0.970 | Br 91% |
| 119 | 3.78 to 4.02 | 0.89 | 0.10 | 0.969 | Br 87% |
| 120 | 3.81 to 4.08 | 0.91 | 0.11 | 0.967 | Br 87% |
| 121 | 4.17 to 4.25 | 1.39 | 0.23 | 0.963 | Br 80% |
| 122 | 4.21 to 4.32 | 1.07 | 0.13 | 0.962 | Br 86% |
| 123 | 4.28 to 4.37 | 0.93 | 0.07 | 0.961 | Br 89% |
| 124 | 4.36 to 4.43 | 1.02 | 0.09 | 0.960 | Br 88% |
| 125 | 4.39 to 4.50 | 1.17 | 0.29 | 0.959 | Br 86% |
| 126 | 4.48 to 4.57 | 1.32 | 0.24 | 0.957 | Br 82% |
| 127 | 4.53 to 4.60 | 1.51 | 0.61 | 0.956 | Br 79% |
| 128 | 4.63 to 4.72 | 1.29 | 0.45 | 0.955 | Br 84% |
| 129 | 4.69 to 4.83 | 1.96 | 0.31 | 0.953 | Br 66% |
| 130 | 4.77 to 5.02 | 2.04 | 0.44 | 0.951 | Br 64% |
| 131 | 4.98 to 5.22 | 2.53 | 0.20 | 0.946 | Mg 56% |
| 132 | 5.03 to 5.31 | 1.93 | 0.88 | 0.944 | Br 59% |
| 133 | 5.24 to 5.33 | 0.82 | 0.67 | 0.942 | Br 77% |
| 134 | 5.31 to 5.45 | 0.83 | 0.72 | 0.941 | Br 76% |
| 135 | 5.32 to 5.56 | 1.68 | 0.68 | 0.940 | Mg 51% |
| 136 | 5.54 to 5.67 | 1.47 | 0.86 | 0.935 | Br 52% |
| 137 | 5.67 to 5.77 | 0.90 | 0.80 | 0.934 | Br 72% |
| 138 | 5.83 to 6.01 | 1.37 | 0.66 | 0.928 | Mg 50% |
| 139 | 5.97 to 6.07 | 0.68 | 0.30 | 0.926 | Br 76% |
| 140 | 6.01 to 6.09 | 0.55 | 0.25 | 0.926 | Br 85% |
| 141 | 6.05 to 6.10 | 0.47 | 0.19 | 0.925 | Br 89% |
| 142 | 6.08 to 6.15 | 0.50 | 0.27 | 0.924 | Br 85% |
| 143 | 6.11 to 6.24 | 0.89 | 0.36 | 0.923 | Br 63% |
| 144 | 6.22 to 6.32 | 0.59 | 0.40 | 0.921 | Br 82% |
| 145 | 6.32 to 6.56 | 1.10 | 0.25 | 0.916 | Mg 79% |
| 146 | 6.61 to 6.71 | 0.75 | 0.14 | 0.911 | Mg 77% |
| 147 | 6.73 to 6.92 | 0.59 | 0.28 | 0.906 | Mg 65% |
| 148 | 6.86 to 6.96 | 0.26 | 0.19 | 0.904 | Br 45% |
| 149 | 6.89 to 7.04 | 0.29 | 0.26 | 0.903 | Br 44% |
| 150 | 6.95 to 7.11 | 0.66 | 0.27 | 0.901 | Mg 59% |
| 151 | 7.08 to 7.14 | 0.27 | 0.17 | 0.898 | Br 48% |
| 152 | 7.13 to 7.25 | 0.52 | 0.21 | 0.897 | Mg 53% |
| 153 | 7.20 to 7.33 | 0.56 | 0.14 | 0.894 | Mg 40% |
| 154 | 7.34 to 7.39 | 0.35 | 0.05 | 0.892 | Br 56% |
| 155 | 7.38 to 7.42 | 0.38 | 0.06 | 0.891 | Br 54% |
| 156 | 7.41 to 7.46 | 0.38 | 0.08 | 0.890 | Br 53% |
| 157 | 7.42 to 7.57 | 0.61 | 0.21 | 0.889 | Mg 42% |
| 158 | 7.59 to 7.60 | 0.34 | 0.01 | 0.886 | Br 59% |
| 159 | 7.72 to 7.88 | 0.35 | 0.02 | 0.879 | Mg 88% |
| 160 | 7.88 to 8.01 | 0.49 | 0.07 | 0.875 | Mg 86% |
| 161 | 8.09 to 8.20 | 0.61 | 0.06 | 0.870 | Mg 86% |
| 162 | 8.29 to 8.43 | 0.76 | 0.01 | 0.863 | Mg 88% |
| 163 | 8.51 to 8.60 | 0.66 | 0.02 | 0.858 | Mg 90% |
| 164 | 8.60 to 8.77 | 0.71 | 0.01 | 0.854 | Mg 89% |
| 165 | 9.04 to 9.12 | 0.57 | 0.03 | 0.841 | Mg 90% |
| 166 | 9.16 to 9.26 | 0.28 | 0.08 | 0.837 | Mg 88% |
| 167 | 9.22 to 9.42 | 0.39 | 0.08 | 0.835 | Mg 89% |
| 168 | 9.30 to 9.52 | 0.20 | 0.05 | 0.831 | Mg 88% |

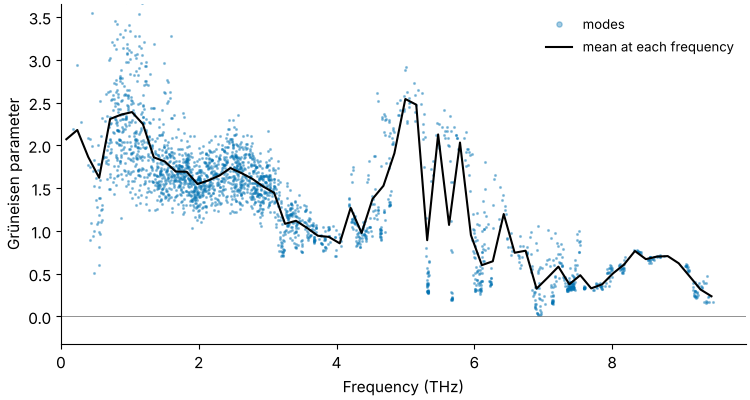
The volume Grüneisen parameters of 2,500 modes of S4 picked at random from the mesh, of which 19 lie outside the plot. A positive one softens as the crystal swells. Modes with a negative one hold 0.0% of the heat capacity at 300 K.

#### Expansion to first order

Warming at a fixed cell builds up a thermal pressure, positive in compression, whose slope with temperature is Σ c·γᵢ/V over the modes, where c is a mode's heat capacity. Letting the cell yield turns that into α = S·Σ c·γ/V. At 300 K, Cv = 2.9005 k per atom and V = 29.698 Å³ per atom, so Cv/V = 1.3485 MPa/K.

| Direction | γ, weighted by heat capacity | Thermal pressure's slope (MPa/K) | α (10⁻⁶/K) |
| --- | --- | --- | --- |
| xx | 1.586 | 2.139 | 35.02 |
| yy | 1.361 | 1.835 | 34.26 |
| zz | 1.478 | 1.993 | 37.03 |
| yz | 0.098 | 0.133 | 40.07 |
| xz | −0.132 | −0.178 | −25.27 |
| xy | −0.119 | −0.160 | 14.75 |

The first three add up to a volume coefficient of 106.3×10⁻⁶/K, and the shears are engineering strains. The tensor's principal values are 8.2, 41.4, 56.8×10⁻⁶/K. Zero-point motion alone swells the static cell by 0.64% in volume. The heat capacity at constant pressure adds T·V·α·C·α, which is 0.1413 k per atom at 300 K.

| T (K) | γ = αBV/Cv | α along a (10⁻⁶/K) | along b | along c | α volume | Volume over the static one (%) | Cp (J/(K mol of atoms)) |
| --- | --- | --- | --- | --- | --- | --- | --- |
| 30 | 1.951 | 8.42 | 24.58 | 19.86 | 48.47 | 0.704 | 8.287 |
| 40 | 1.853 | 13.39 | 29.89 | 24.10 | 62.13 | 0.760 | 11.205 |
| 50 | 1.783 | 17.71 | 32.89 | 27.07 | 71.92 | 0.827 | 13.507 |
| 75 | 1.665 | 25.18 | 35.91 | 31.63 | 86.52 | 1.027 | 17.479 |
| 100 | 1.594 | 29.20 | 36.91 | 34.21 | 94.07 | 1.254 | 19.934 |
| 125 | 1.550 | 31.40 | 37.39 | 35.80 | 98.39 | 1.495 | 21.527 |
| 150 | 1.522 | 32.70 | 37.68 | 36.83 | 101.06 | 1.744 | 22.608 |
| 200 | 1.491 | 34.04 | 38.01 | 38.01 | 104.00 | 2.258 | 23.946 |
| 250 | 1.475 | 34.68 | 38.19 | 38.62 | 105.48 | 2.782 | 24.743 |
| 300 | 1.466 | 35.02 | 38.29 | 38.98 | 106.32 | 3.312 | 25.292 |
| 350 | 1.460 | 35.24 | 38.36 | 39.20 | 106.84 | 3.845 | 25.712 |
| 400 | 1.457 | 35.37 | 38.40 | 39.35 | 107.18 | 4.380 | 26.059 |
| 450 | 1.454 | 35.47 | 38.43 | 39.45 | 107.42 | 4.916 | 26.364 |
| 500 | 1.452 | 35.53 | 38.45 | 39.52 | 107.59 | 5.454 | 26.640 |

Under 30 K the mesh is too coarse for the few modes that count. By 600 K the strain from warming has passed 1.7% in the mean or 3% in one direction, and a theory of first order gives no value.

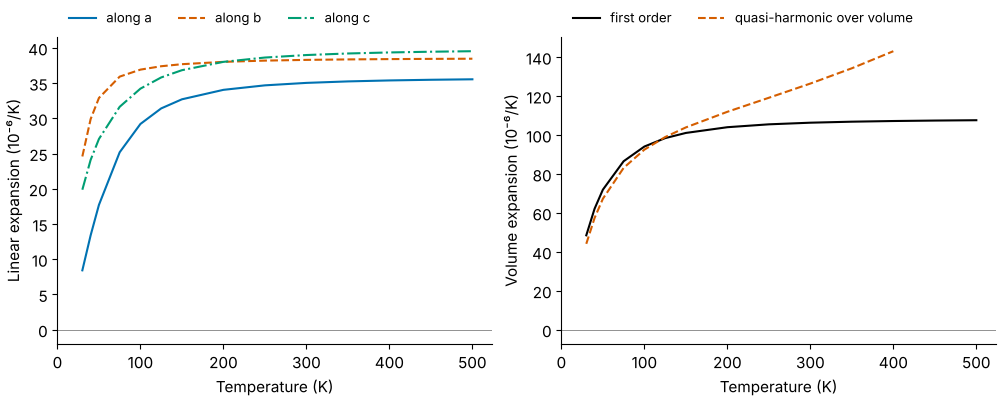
The coefficients of thermal expansion of S4, along the conventional cell's axes to first order (left) and of its volume (right). The first-order curves end before the strain from warming passes 1.7% in the mean or 3% in one direction. The quasi-harmonic curve ends where its least free energy leaves the volumes in the fit, or at 1,000 K.

#### The quasi-harmonic approximation over volume

At each of these volumes the cell's shape and the atoms were relaxed in the static potential, and the phonons were calculated again. Energies are in meV per atom, the static one being measured from the static minimum.

| Change (%) | Volume (Å³/atom) | Static energy | Static pressure (GPa) | Lowest mode (THz) | Mean (THz) | Phonons' free energy at 0 K | 300 K | 600 K | 900 K | In the fit |
| --- | --- | --- | --- | --- | --- | --- | --- | --- | --- | --- |
| −3.5 | 28.658 | 2.31 | 0.741 | 0.11 | 3.480 | 21.59 | −61.28 | −232.20 | −443.23 | yes |
| −2.0 | 29.104 | 0.73 | 0.402 | 0.10 | 3.425 | 21.25 | −62.83 | −235.25 | −447.79 | yes |
| −1.0 | 29.401 | 0.18 | 0.194 | 0.10 | 3.390 | 21.03 | −63.83 | −237.21 | −450.72 | yes |
| 0.0 | 29.698 | 0.00 | 0.000 | 0.10 | 3.356 | 20.82 | −64.82 | −239.16 | −453.63 | yes |
| 1.0 | 29.995 | 0.16 | −0.178 | 0.09 | 3.321 | 20.60 | −65.96 | −241.41 | −457.00 | yes |
| 2.0 | 30.292 | 0.65 | −0.343 | 0.09 | 3.289 | 20.40 | −66.96 | −243.39 | −459.96 | yes |
| 3.5 | 30.737 | 1.92 | −0.568 | 0.08 | 3.242 | 20.11 | −68.52 | −246.45 | −464.55 | yes |
| 5.0 | 31.183 | 3.78 | −0.763 | 0.08 | 3.198 | 19.84 | −70.09 | −249.56 | −469.20 | yes |
| 7.0 | 31.777 | 7.00 | −0.955 | 0.14i | 3.152 | 19.55 | −72.23 | −253.78 | −475.49 | no |
| 9.5 | 32.519 | 11.07 | −0.861 | 0.08i | 3.192 | 19.80 | −73.14 | −255.67 | −478.33 | no |

Modes that are imaginary or under 0.1 THz are left out of the sums, and take their entropy with them. So the fit uses the longest run of volumes round the static one in which a real lowest mode keeps a third of its frequency, the share that is left out changes by under 0.05%, the cell relaxed, and the results lie on smooth curves.

The static energy is fitted by a third-order Birch–Murnaghan curve, which gives the calculated pressures within 0.01 GPa, and the phonons' free energy by a parabola, which misses it at 300 K by at most 0.058 meV per atom. Their sum F is least at the equilibrium volume. There B = V·∂²F/∂V², α = (∂s/∂V)/B with s the entropy, and Cp = Cv + T·V·B·α².

| T (K) | Volume (Å³/atom) | B (GPa) | α volume (10⁻⁶/K) | The same to first order | Cp (J/(K mol of atoms)) |
| --- | --- | --- | --- | --- | --- |
| 0 | 29.8819 | 18.1 | 0.0 | 0.0 | 0.000 |
| 50 | 29.9324 | 17.8 | 67.3 | 71.9 | 13.594 |
| 75 | 29.9898 | 17.5 | 83.1 | 86.5 | 17.544 |
| 100 | 30.0554 | 17.2 | 92.5 | 94.1 | 19.980 |
| 125 | 30.1280 | 16.9 | 98.9 | 98.4 | 21.559 |
| 150 | 30.2044 | 16.5 | 103.9 | 101.1 | 22.632 |
| 200 | 30.3678 | 15.8 | 111.9 | 104.0 | 23.978 |
| 250 | 30.5439 | 15.1 | 119.1 | 105.5 | 24.814 |
| 300 | 30.7320 | 14.4 | 126.4 | 106.3 | 25.437 |
| 350 | 30.9326 | 13.7 | 134.3 | 106.8 | 25.972 |
| 400 | 31.1478 | 12.9 | 143.0 | 107.2 | 26.485 |

By 450 K the least free energy has left the volumes in the fit, and no value is given.

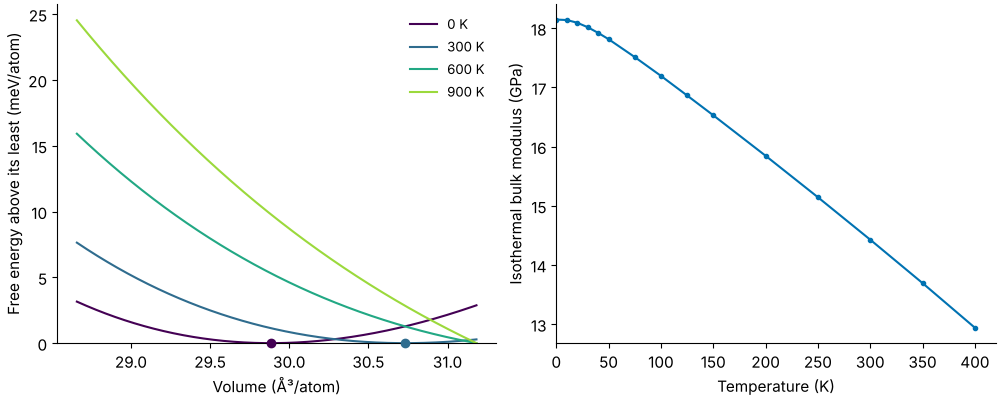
The fitted quasi-harmonic free energy of S4 against volume, each curve measured from its own lowest value, with a dot on each minimum that lies inside the range (left). The bulk modulus is the curvature at the minimum (right).

#### Error bars

The first-order calculation was repeated with a supercell of 112 atoms, a mesh of 6×4×4 and strains of ±1.0%. Its lowest mode is 0.13 THz. At 300 K the two runs give the following.

| Run | α along a (10⁻⁶/K) | along b | along c | α volume | γ = αBV/Cv | Static B (GPa) | Cp (J/(K mol of atoms)) | Entropy (J/(K mol of atoms)) |
| --- | --- | --- | --- | --- | --- | --- | --- | --- |
| Main | 35.02 | 38.29 | 38.98 | 106.32 | 1.47 | 18.59 | 25.29 | 46.64 |
| Repeated | 34.89 | 35.78 | 35.81 | 100.95 | 1.39 | 18.55 | 25.16 | 46.71 |

The fit over volume was repeated without an outer volume.

| Fit | B (GPa) | α volume (10⁻⁶/K) |
| --- | --- | --- |
| All volumes | 14.43 | 126.42 |
| Without the smallest | 14.41 | 126.45 |

| Value | Source | Arithmetic | Change |
| --- | --- | --- | --- |
| Volume expansion, first order (10⁻⁶/K) | supercell, mesh and strain | 100.95 − 106.32 | −5.37 |
| Volume expansion, first order (10⁻⁶/K) | the two theories | 126.42 − 106.32 | 20.10 |
| Volume expansion, quasi-harmonic over volume (10⁻⁶/K) | the two theories | 106.32 − 126.42 | −20.10 |
| Volume expansion, quasi-harmonic over volume (10⁻⁶/K) | the fit's range | 126.45 − 126.42 | 0.03 |
| Grüneisen parameter, αBV/Cv | supercell, mesh and strain | 1.39 − 1.47 | −0.08 |
| Grüneisen parameter, αBV/Cv | the two theories | 20.10 × 0.0138, which is BV/Cv in 10⁶ K | 0.28 |
| Cp (J/(K mol of atoms)) | supercell, mesh and strain | 25.16 − 25.29 | −0.13 |
| Cp (J/(K mol of atoms)) | the expansion's bar | 2 × 20.80/106.32 × 1.18, which is Cp − Cv | 0.46 |
| Vibrational entropy (J/(K mol of atoms)) | supercell, mesh and strain | 46.71 − 46.64 | 0.07 |
| Static bulk modulus (GPa) | supercell, mesh and strain | 18.55 − 18.59 | −0.04 |
| Bulk modulus, quasi-harmonic over volume (GPa) | the fit's range | 14.41 − 14.43 | −0.02 |

A value's bar is the root of the sum of the squares of its changes, and at least one in the last place that is printed.

### The polymorph's values

| At 300 K | Value | Error bar | The bar covers |
| --- | --- | --- | --- |
| Volume expansion, first order (10⁻⁶/K) | 106.3 | ±20.8 | supercell, mesh and strain; the two theories |
| Volume expansion, quasi-harmonic over volume (10⁻⁶/K) | 126.4 | ±20.1 | the two theories; the fit's range |
| Grüneisen parameter, αBV/Cv | 1.47 | ±0.29 | supercell, mesh and strain; the two theories |
| Cp (J/(K mol of atoms)) | 25.29 | ±0.48 | supercell, mesh and strain; the expansion's bar |
| Vibrational entropy (J/(K mol of atoms)) | 46.64 | ±0.07 | supercell, mesh and strain |
| Static bulk modulus (GPa) | 18.6 | ±0.1 | supercell, mesh and strain |
| Bulk modulus, quasi-harmonic over volume (GPa) | 14.4 | ±0.1 | the fit's range |
| Cp (J/(g K)) | 0.283 | ±0.005 | supercell, mesh and strain; the expansion's bar |
| Debye temperature of the hot limit, from the mean square frequency (K) | 251 | not calculated | nothing |

The linear expansion of S4 at 300 K, to first order and in 10⁻⁶/K, is:

| Run | Along a | Along b | Along c | Least principal value | Middle | Greatest |
| --- | --- | --- | --- | --- | --- | --- |
| Main | 35.0 | 38.3 | 39.0 | 8.2 | 41.4 | 56.8 |
| Repeated with other settings | 34.9 | 35.8 | 35.8 | 13.6 | 40.9 | 46.4 |

As a test, six supercells were drawn from the harmonic phonons' own distribution of displacements, with zero-point motion. This is the rms force that the harmonic constants miss in them, as a share of the whole, at the first of 100, 300 and 600 K where it passes 40%. A large share need not shift an element's mean frequency much.

| T (K) | All atoms of S4 | Mg | Br | Rb | Au |
| --- | --- | --- | --- | --- | --- |
| 300 | 33% | 34% | 32% | 45% | 31% |
| 600 | 49% | 50% | 47% | 62% | 43% |

No bar covers anharmonicity beyond the quasi-harmonic level or the functional's error. In S4 49% of the rms force at 600 K isn't harmonic, so its values at that temperature and above are rough. For Rb in S4 45% of the rms force isn't harmonic at 300 K, so that element's motion is rough from there. No separate long-range electric term is added to the phonons, so the splitting of longitudinal from transverse optical modes is missing at Γ and rough near it. Values above room temperature assume that the phase survives.

## Powder patterns and thermal motion of polymorph S4

DFT here is VASP in r²SCAN+rVV10.

The phonons here are calculated in the learned interatomic potential that was used for the structure search.

A powder pattern is how a laboratory would recognise the phase. The lines' places follow from the cell by Bragg's law, λ = 2d sin θ, and their strengths from the structure factor F = Σ f·exp(−2π² g·U·g)·exp(2πi g·r), summed over the atoms. Here g is the reciprocal vector of length 1/d, r an atom's place, U its tensor of mean square displacements, and f its scattering strength. For X-rays f starts at the atomic number and falls with sin θ/λ, and for neutrons it's a fixed length, which doesn't grow with the atomic number. Both come from standard tables for neutral, natural atoms. The wavelength is set to λ = 1.5406 Å (copper Kα₁) throughout.

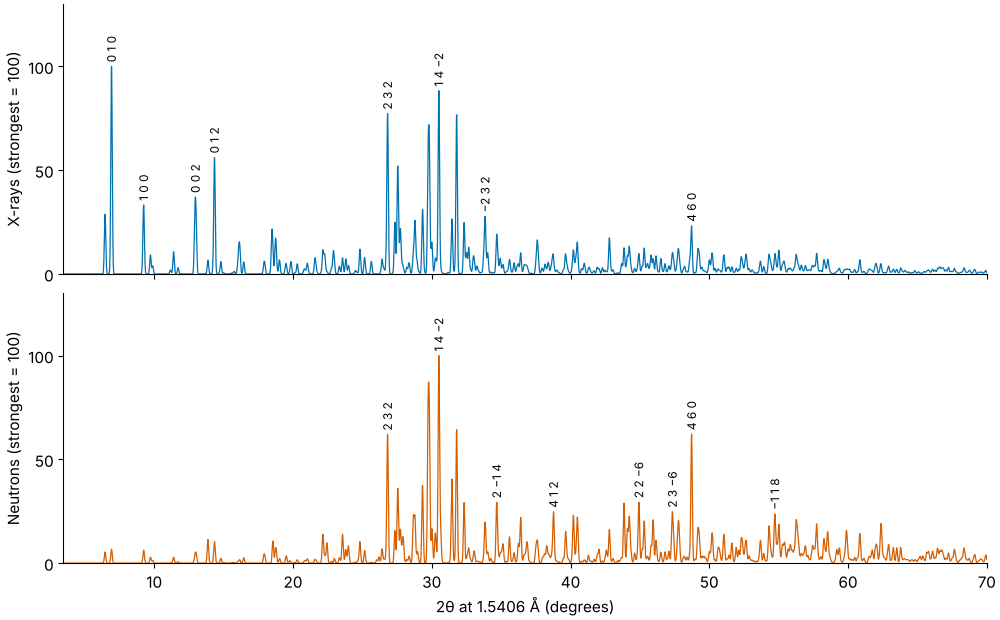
The calculated powder pattern of S4, for X-rays (top) and neutrons (bottom). Lines are given a full width of 0.12°, and some strong peaks are labelled, in the conventional cell of S4, by the reflection that adds the most at their top.

### Polymorph S4

DFT's static cell, in P-1, has a = 9.844, b = 13.148 and c = 13.534 Å, with α = 87.6°, β = 90.0° and γ = 74.1°. The thermal strain comes from the learned potential's phonons in twelve strained cells. To first order it is the elastic compliance times Σ E·γ/V, where E is a mode's energy with its zero-point part, γ its Grüneisen tensor and V the volume. At 300 K that gives 1.10%, 1.17% and 1.22% along a, b and c. The cell then has a = 9.952, b = 13.300 and c = 13.700 Å, with α = 87.1°, β = 90.4° and γ = 73.9°, which is 3.3% larger in volume. The fractional coordinates are left as DFT's.

#### Thermal motion

An atom of mass m has U = Σ E·e·e*/(m·ω²), averaged over the mesh's wave vectors and summed over the branches, where E is a mode's energy with its zero-point part and e the atom's part of its eigenvector. These come from the learned potential's harmonic phonons, on a mesh of 8×6×6. A finite mesh misses a little of the longest waves' motion. At 300 K the distinct sites have the following, in Å², with B = 8π²U for the mean.

| Element and Wyckoff letter | x | y | z | Least U | Middle | Greatest | Mean U | B |
| --- | --- | --- | --- | --- | --- | --- | --- | --- |
| Mg i | 0.0531 | 0.0534 | 0.1204 | 0.0181 | 0.0207 | 0.0222 | 0.0204 | 1.61 |
| Mg i | 0.4486 | 0.9510 | 0.3710 | 0.0168 | 0.0211 | 0.0222 | 0.0200 | 1.58 |
| Mg i | 0.9510 | 0.9433 | 0.3847 | 0.0163 | 0.0207 | 0.0250 | 0.0207 | 1.63 |
| Mg i | 0.5650 | 0.0351 | 0.1273 | 0.0161 | 0.0199 | 0.0213 | 0.0191 | 1.51 |
| Br i | 0.0203 | 0.2408 | 0.1740 | 0.0185 | 0.0297 | 0.0379 | 0.0287 | 2.27 |
| Br i | 0.4381 | 0.7695 | 0.4546 | 0.0159 | 0.0250 | 0.0513 | 0.0308 | 2.43 |
| Br i | 0.9946 | 0.7407 | 0.3228 | 0.0202 | 0.0310 | 0.0410 | 0.0307 | 2.43 |
| Br i | 0.1431 | 0.4941 | 0.1508 | 0.0231 | 0.0474 | 0.0531 | 0.0412 | 3.25 |
| Br i | 0.3820 | 0.4750 | 0.3483 | 0.0277 | 0.0394 | 0.0432 | 0.0368 | 2.90 |
| Br i | 0.6499 | 0.5233 | 0.1371 | 0.0255 | 0.0416 | 0.0531 | 0.0400 | 3.16 |
| Br i | 0.8541 | 0.4845 | 0.3807 | 0.0214 | 0.0334 | 0.0472 | 0.0340 | 2.68 |
| Br i | 0.3099 | 0.0592 | 0.5290 | 0.0146 | 0.0173 | 0.0283 | 0.0201 | 1.58 |
| Br i | 0.1899 | 0.9562 | 0.2886 | 0.0140 | 0.0172 | 0.0296 | 0.0202 | 1.60 |
| Br i | 0.8228 | 0.0244 | 0.2157 | 0.0131 | 0.0163 | 0.0280 | 0.0191 | 1.51 |
| Br i | 0.0748 | 0.8658 | 0.5509 | 0.0160 | 0.0199 | 0.0285 | 0.0215 | 1.69 |
| Br i | 0.4503 | 0.1288 | 0.2840 | 0.0145 | 0.0180 | 0.0305 | 0.0210 | 1.66 |
| Br i | 0.5779 | 0.8512 | 0.2160 | 0.0181 | 0.0193 | 0.0282 | 0.0219 | 1.73 |
| Br i | 0.4347 | 0.7717 | 0.9470 | 0.0169 | 0.0240 | 0.0386 | 0.0265 | 2.09 |
| Br i | 0.3164 | 0.0512 | 0.0356 | 0.0132 | 0.0172 | 0.0278 | 0.0194 | 1.53 |
| Br i | 0.0795 | 0.8671 | 0.0479 | 0.0169 | 0.0191 | 0.0263 | 0.0208 | 1.64 |
| Rb i | 0.1782 | 0.2970 | 0.3734 | 0.0206 | 0.0369 | 0.0561 | 0.0379 | 2.99 |
| Rb i | 0.3320 | 0.6993 | 0.1967 | 0.0249 | 0.0382 | 0.0450 | 0.0360 | 2.85 |
| Rb i | 0.8626 | 0.6944 | 0.0628 | 0.0290 | 0.0326 | 0.0627 | 0.0414 | 3.27 |
| Rb i | 0.6903 | 0.2913 | 0.2797 | 0.0236 | 0.0309 | 0.0417 | 0.0321 | 2.53 |
| Au i | 0.6494 | 0.6346 | 0.4089 | 0.0193 | 0.0237 | 0.0313 | 0.0248 | 1.96 |
| Au h | 0.4998 | 0.5000 | 0.4998 | 0.0178 | 0.0329 | 0.0439 | 0.0315 | 2.49 |
| Au i | 0.3593 | 0.3641 | 0.1086 | 0.0210 | 0.0249 | 0.0282 | 0.0247 | 1.95 |
| Au i | 0.0970 | 0.6196 | 0.4618 | 0.0228 | 0.0318 | 0.0387 | 0.0311 | 2.46 |
| Au e | 0.5001 | 0.5000 | 0.0000 | 0.0177 | 0.0335 | 0.0461 | 0.0324 | 2.56 |

| T (K) | Mean U of Mg | Mean U of Br | Mean U of Rb | Mean U of Au |
| --- | --- | --- | --- | --- |
| 0 | 0.0041 | 0.0029 | 0.0036 | 0.0020 |
| 100 | 0.0079 | 0.0094 | 0.0127 | 0.0096 |
| 200 | 0.0138 | 0.0182 | 0.0247 | 0.0188 |
| 300 | 0.0200 | 0.0270 | 0.0369 | 0.0281 |
| 400 | 0.0264 | 0.0360 | 0.0490 | 0.0375 |
| 600 | 0.0393 | 0.0538 | 0.0735 | 0.0562 |
| 900 | 0.0587 | 0.0807 | 0.1101 | 0.0842 |

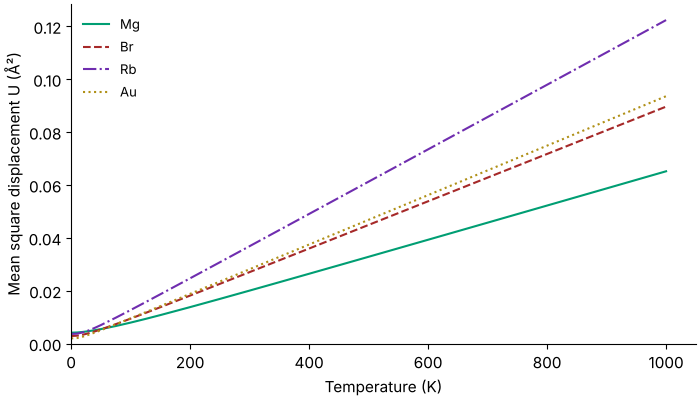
The harmonic mean square displacement along one direction in S4, averaged over directions and over each element's atoms. What remains at 0 K is zero-point motion.

#### The strongest X-ray line, worked through

For 0 1 0, d = 12.7590 Å, so 2θ = 6.92° and sin θ/λ = 0.0392 per Å. Each element's sum is over its atoms in the calculated cell of 56, and holds their phases and thermal factors.

| Element | f (electrons) | Sum, real part | Imaginary part |
| --- | --- | --- | --- |
| Mg | 11.69 | 7.597 | 0.288 |
| Br | 34.56 | 5.466 | 0.207 |
| Rb | 36.33 | −2.397 | −0.091 |
| Au | 78.32 | −6.079 | −0.230 |

Adding f times each sum gives |F| = 285.7 electrons. The line's strength is |F|² times the number of equivalent reflections, 2, times the Lorentz and polarisation factor (1 + cos²2θ)/(sin²θ·cos θ) = 545.7. Neutrons have the same form without the factor 1 + cos²2θ.

#### Lines

From 2θ = 3.1° to 70°, 514 distinct reflections reach 1% of the strongest for X-rays or for neutrons. These are the 150 strongest. Reflections that overlap are listed apart.

| h k l | d (Å) | 2θ (°) | Equivalents | X-ray F (electrons) | X-ray strength (strongest = 100) | Neutron F (fm) | Neutron strength (strongest = 100) |
| --- | --- | --- | --- | --- | --- | --- | --- |
| 0 0 1 | 13.6790 | 6.46 | 2 | 142.8 | 28.7 | 12.1 | 7.2 |
| 0 1 0 | 12.7590 | 6.92 | 2 | 285.7 | 100.0 | 14.6 | 9.1 |
| 0 1 1 | 9.5949 | 9.21 | 2 | 104.1 | 7.5 | 8.0 | 1.5 |
| 1 0 0 | 9.5590 | 9.24 | 2 | 198.7 | 27.0 | 17.4 | 7.3 |
| 0 1 −1 | 9.0864 | 9.73 | 2 | 121.7 | 9.2 | 13.5 | 3.9 |
| 1 0 1 | 7.7578 | 11.40 | 2 | 154.1 | 10.6 | 15.5 | 3.8 |
| 0 0 2 | 6.8395 | 12.93 | 2 | 280.9 | 27.4 | 18.4 | 4.2 |
| 1 −1 0 | 6.7965 | 13.02 | 2 | 261.6 | 23.5 | 21.6 | 5.7 |
| 0 2 0 | 6.3795 | 13.87 | 2 | 148.6 | 6.7 | 37.9 | 15.4 |
| 0 1 2 | 6.1697 | 14.34 | 2 | 436.6 | 53.6 | 36.7 | 13.5 |
| 1 −1 1 | 5.9820 | 14.80 | 2 | 150.6 | 6.0 | 18.2 | 3.1 |
| 1 0 2 | 5.5068 | 16.08 | 2 | 202.9 | 9.2 | 10.3 | 0.9 |
| 1 1 2 | 5.4793 | 16.16 | 2 | 230.7 | 11.7 | 15.7 | 1.9 |
| 1 1 −2 | 5.3841 | 16.45 | 2 | 165.5 | 5.8 | 21.4 | 3.5 |
| 0 2 2 | 4.7974 | 18.48 | 2 | 332.4 | 18.5 | 3.7 | 0.1 |
| 2 0 0 | 4.7795 | 18.55 | 2 | 202.1 | 6.8 | 48.6 | 14.3 |
| 1 −2 0 | 4.7331 | 18.73 | 2 | 287.0 | 13.4 | 32.8 | 6.4 |
| 1 −1 2 | 4.7177 | 18.79 | 2 | 203.0 | 6.7 | 31.5 | 5.8 |
| 2 −1 0 | 4.1155 | 21.58 | 2 | 233.5 | 6.6 | 20.8 | 1.9 |
| 2 1 −2 | 4.0125 | 22.14 | 2 | 158.9 | 2.9 | 36.7 | 5.8 |
| 2 1 2 | 4.0086 | 22.16 | 2 | 261.0 | 7.8 | 55.3 | 13.1 |
| −1 2 2 | 3.9885 | 22.27 | 2 | 229.8 | 6.0 | 21.0 | 1.9 |
| 2 0 −2 | 3.9577 | 22.45 | 2 | 98.1 | 1.1 | 55.9 | 13.0 |
| 2 0 2 | 3.8789 | 22.91 | 2 | 304.7 | 10.0 | 3.2 | 0.0 |
| 2 2 2 | 3.7719 | 23.57 | 2 | 275.9 | 7.7 | 69.9 | 18.6 |
| 2 3 0 | 3.7348 | 23.81 | 2 | 267.7 | 7.1 | 48.4 | 8.8 |
| 2 2 −2 | 3.7097 | 23.97 | 2 | 94.7 | 0.9 | 42.6 | 6.7 |
| −2 1 2 | 3.5838 | 24.82 | 2 | 356.7 | 11.5 | 63.6 | 13.9 |
| 1 −3 0 | 3.5374 | 25.15 | 2 | 294.8 | 7.7 | 48.7 | 8.0 |
| −1 2 3 | 3.3709 | 26.42 | 2 | 294.0 | 6.9 | 54.9 | 9.2 |
| −2 2 1 | 3.3327 | 26.73 | 2 | 279.6 | 6.1 | 45.4 | 6.2 |
| 2 3 2 | 3.3218 | 26.82 | 2 | 987.3 | 75.1 | 166.1 | 81.9 |
| 0 1 −4 | 3.2590 | 27.34 | 2 | 533.0 | 21.0 | 80.6 | 18.6 |
| 2 3 −2 | 3.2358 | 27.54 | 2 | 796.5 | 46.2 | 125.0 | 44.1 |
| 3 1 −1 | 3.2285 | 27.61 | 2 | 273.5 | 5.4 | 45.7 | 5.9 |
| 1 1 4 | 3.2134 | 27.74 | 2 | 490.6 | 17.3 | 85.8 | 20.5 |
| 1 0 4 | 3.1982 | 27.87 | 2 | 234.6 | 3.9 | 54.9 | 8.3 |
| 0 4 0 | 3.1898 | 27.95 | 2 | 126.5 | 1.1 | 68.6 | 12.9 |
| −1 1 4 | 3.1106 | 28.68 | 2 | 355.3 | 8.4 | 103.5 | 28.0 |
| −2 2 2 | 3.0985 | 28.79 | 2 | 612.1 | 24.8 | 104.8 | 28.5 |
| 1 4 2 | 3.0427 | 29.33 | 2 | 564.0 | 20.3 | 130.3 | 42.5 |
| 1 2 4 | 3.0399 | 29.36 | 2 | 429.7 | 11.7 | 59.9 | 9.0 |
| 1 −1 4 | 3.0019 | 29.74 | 2 | 890.0 | 49.0 | 190.2 | 88.3 |
| 3 1 −2 | 2.9932 | 29.83 | 2 | 937.1 | 54.0 | 181.1 | 79.6 |
| 3 3 0 | 2.9785 | 29.98 | 2 | 333.5 | 6.8 | 32.9 | 2.6 |
| 3 1 2 | 2.9742 | 30.02 | 2 | 401.8 | 9.8 | 92.2 | 20.4 |
| 0 4 2 | 2.9532 | 30.24 | 2 | 283.6 | 4.8 | 74.2 | 13.0 |
| 0 2 −4 | 2.9478 | 30.30 | 2 | 244.0 | 3.5 | 64.3 | 9.7 |
| 3 2 2 | 2.9293 | 30.49 | 2 | 540.8 | 17.1 | 125.0 | 36.4 |
| 1 4 −2 | 2.9273 | 30.51 | 2 | 1105.8 | 71.6 | 207.4 | 100.0 |
| 3 2 −2 | 2.9160 | 30.63 | 2 | 168.7 | 1.7 | 94.9 | 20.8 |
| −1 2 4 | 2.8417 | 31.46 | 2 | 687.1 | 25.9 | 156.2 | 53.6 |
| 2 1 4 | 2.8124 | 31.79 | 2 | 516.3 | 14.3 | 81.7 | 14.4 |
| 2 −3 0 | 2.8124 | 31.79 | 2 | 1068.5 | 61.2 | 179.6 | 69.4 |
| 2 4 −2 | 2.7668 | 32.33 | 2 | 689.8 | 24.6 | 137.3 | 39.3 |
| 2 0 4 | 2.7534 | 32.49 | 2 | 336.7 | 5.8 | 5.5 | 0.1 |
| 2 2 4 | 2.7397 | 32.66 | 2 | 406.6 | 8.4 | 59.9 | 7.4 |
| 3 3 −2 | 2.7128 | 32.99 | 2 | 370.3 | 6.8 | 37.0 | 2.8 |
| 3 4 0 | 2.6534 | 33.75 | 2 | 366.3 | 6.3 | 43.0 | 3.6 |
| −2 3 2 | 2.6468 | 33.84 | 2 | 630.3 | 18.6 | 98.4 | 18.5 |
| 1 3 −4 | 2.6330 | 34.02 | 2 | 422.4 | 8.3 | 48.2 | 4.4 |
| 2 −1 4 | 2.5848 | 34.68 | 2 | 614.7 | 16.8 | 140.7 | 36.3 |
| 3 −2 0 | 2.5782 | 34.77 | 2 | 314.5 | 4.4 | 57.2 | 6.0 |
| 0 5 0 | 2.5518 | 35.14 | 2 | 278.8 | 3.4 | 77.7 | 10.8 |
| 1 5 2 | 2.5199 | 35.60 | 2 | 386.1 | 6.2 | 98.1 | 16.8 |
| 3 4 2 | 2.4970 | 35.94 | 2 | 356.1 | 5.2 | 59.8 | 6.1 |
| 4 1 0 | 2.4769 | 36.24 | 2 | 321.3 | 4.2 | 68.7 | 8.0 |
| −2 2 4 | 2.4657 | 36.41 | 2 | 401.2 | 6.4 | 122.9 | 25.3 |
| 2 5 2 | 2.4385 | 36.83 | 2 | 254.3 | 2.5 | 65.7 | 7.1 |
| 1 −3 4 | 2.3957 | 37.51 | 2 | 326.7 | 4.0 | 71.6 | 8.1 |
| 3 1 −4 | 2.3903 | 37.60 | 2 | 459.2 | 7.8 | 53.8 | 4.6 |
| 4 0 0 | 2.3898 | 37.61 | 2 | 392.3 | 5.7 | 67.6 | 7.2 |
| 0 5 −2 | 2.3492 | 38.28 | 2 | 90.6 | 0.3 | 78.0 | 9.3 |
| 1 4 −4 | 2.3238 | 38.72 | 2 | 415.1 | 6.0 | 51.2 | 3.9 |
| 4 1 2 | 2.3203 | 38.78 | 2 | 358.3 | 4.5 | 143.7 | 30.8 |
| 4 0 −2 | 2.2712 | 39.65 | 2 | 349.0 | 4.0 | 104.8 | 15.8 |
| 4 0 2 | 2.2411 | 40.21 | 2 | 514.2 | 8.5 | 139.1 | 27.1 |
| −1 4 4 | 2.2268 | 40.48 | 2 | 466.6 | 6.9 | 72.6 | 7.3 |
| −2 3 4 | 2.2260 | 40.49 | 2 | 454.5 | 6.5 | 113.9 | 17.9 |
| −4 1 2 | 2.1467 | 42.06 | 2 | 288.0 | 2.4 | 81.7 | 8.6 |
| 2 −3 4 | 2.1221 | 42.57 | 2 | 114.6 | 0.4 | 73.7 | 6.9 |
| 1 2 −6 | 2.1114 | 42.79 | 2 | 701.9 | 13.7 | 124.0 | 19.3 |
| 0 6 2 | 2.0628 | 43.85 | 2 | 677.2 | 12.1 | 180.1 | 39.0 |
| 4 5 0 | 2.0522 | 44.09 | 2 | 500.3 | 6.5 | 123.8 | 18.2 |
| 2 2 6 | 2.0458 | 44.24 | 2 | 684.0 | 12.1 | 154.1 | 28.1 |
| 2 0 6 | 2.0408 | 44.35 | 2 | 301.6 | 2.3 | 73.3 | 6.3 |
| 2 −5 0 | 2.0288 | 44.63 | 2 | 295.0 | 2.2 | 69.8 | 5.7 |
| 2 2 −6 | 2.0159 | 44.93 | 2 | 462.5 | 5.3 | 169.0 | 32.9 |
| 4 2 −4 | 2.0063 | 45.16 | 2 | 322.0 | 2.6 | 76.4 | 6.7 |
| 0 6 −2 | 1.9999 | 45.31 | 2 | 708.9 | 12.3 | 155.0 | 27.2 |
| 4 5 2 | 1.9796 | 45.80 | 2 | 512.5 | 6.3 | 85.0 | 8.0 |
| 2 3 6 | 1.9735 | 45.95 | 2 | 281.1 | 1.9 | 129.8 | 18.7 |
| −2 5 2 | 1.9734 | 45.95 | 2 | 303.3 | 2.2 | 76.7 | 6.5 |
| −1 5 4 | 1.9649 | 46.16 | 2 | 480.2 | 5.4 | 83.7 | 7.7 |
| 4 −2 2 | 1.9512 | 46.51 | 2 | 543.1 | 6.8 | 76.6 | 6.4 |
| −3 4 2 | 1.9392 | 46.81 | 2 | 372.7 | 3.2 | 73.4 | 5.8 |
| −3 3 4 | 1.9284 | 47.09 | 2 | 408.4 | 3.7 | 83.8 | 7.4 |
| 2 3 −6 | 1.9195 | 47.32 | 2 | 495.8 | 5.5 | 145.1 | 22.2 |
| 2 −5 2 | 1.9178 | 47.36 | 2 | 429.6 | 4.1 | 104.9 | 11.6 |
| −1 6 2 | 1.9150 | 47.44 | 2 | 294.9 | 1.9 | 78.5 | 6.5 |
| 0 4 6 | 1.9046 | 47.71 | 2 | 443.3 | 4.3 | 97.9 | 9.9 |
| 5 1 −2 | 1.9025 | 47.77 | 2 | 513.5 | 5.7 | 86.7 | 7.8 |
| 2 −4 4 | 1.9011 | 47.81 | 2 | 422.3 | 3.9 | 114.5 | 13.6 |
| 3 2 6 | 1.8683 | 48.70 | 2 | 502.4 | 5.3 | 94.5 | 9.0 |
| 4 6 0 | 1.8674 | 48.72 | 2 | 740.9 | 11.4 | 226.7 | 51.5 |
| 2 4 6 | 1.8670 | 48.74 | 2 | 502.2 | 5.2 | 155.0 | 24.1 |
| 5 0 −2 | 1.8515 | 49.17 | 2 | 602.6 | 7.4 | 106.4 | 11.2 |
| 3 −3 4 | 1.8513 | 49.18 | 2 | 251.3 | 1.3 | 76.8 | 5.8 |
| 4 −1 4 | 1.8482 | 49.26 | 2 | 606.3 | 7.5 | 122.2 | 14.7 |
| 4 6 2 | 1.8159 | 50.20 | 2 | 534.7 | 5.6 | 106.3 | 10.8 |
| 2 6 −4 | 1.8017 | 50.62 | 2 | 212.2 | 0.9 | 77.7 | 5.7 |
| 2 4 −6 | 1.7989 | 50.71 | 2 | 238.7 | 1.1 | 86.7 | 7.0 |
| 4 −3 2 | 1.7878 | 51.05 | 2 | 632.0 | 7.5 | 122.7 | 14.0 |
| −5 1 2 | 1.7694 | 51.61 | 2 | 250.4 | 1.1 | 106.5 | 10.3 |
| −3 4 4 | 1.7593 | 51.93 | 2 | 305.3 | 1.7 | 93.8 | 7.9 |
| 0 5 6 | 1.7482 | 52.29 | 2 | 608.7 | 6.6 | 117.7 | 12.3 |
| 5 −1 2 | 1.7449 | 52.39 | 2 | 382.0 | 2.6 | 100.3 | 8.9 |
| 0 7 −2 | 1.7378 | 52.62 | 2 | 585.6 | 6.0 | 97.3 | 8.3 |
| −5 1 3 | 1.7053 | 53.71 | 2 | 365.9 | 2.2 | 90.1 | 6.9 |
| 3 −4 4 | 1.6880 | 54.30 | 2 | 495.2 | 4.0 | 133.9 | 15.0 |
| −1 7 2 | 1.6764 | 54.71 | 2 | 330.2 | 1.7 | 95.8 | 7.6 |
| −1 1 8 | 1.6759 | 54.73 | 2 | 551.9 | 4.9 | 128.6 | 13.7 |
| −4 3 4 | 1.6716 | 54.88 | 2 | 262.5 | 1.1 | 100.2 | 8.3 |
| −5 2 2 | 1.6681 | 55.00 | 2 | 327.5 | 1.7 | 90.4 | 6.7 |
| 4 0 −6 | 1.6675 | 55.03 | 2 | 554.2 | 4.8 | 118.9 | 11.6 |
| 4 3 6 | 1.6560 | 55.44 | 2 | 318.1 | 1.6 | 87.2 | 6.2 |
| 5 4 −4 | 1.6449 | 55.85 | 2 | 339.9 | 1.8 | 107.7 | 9.3 |
| 6 1 0 | 1.6379 | 56.11 | 2 | 394.9 | 2.4 | 87.8 | 6.1 |
| −1 2 8 | 1.6351 | 56.21 | 2 | 376.0 | 2.1 | 102.3 | 8.3 |
| 1 −7 2 | 1.6337 | 56.26 | 2 | 676.2 | 6.9 | 151.7 | 18.2 |
| 3 7 4 | 1.6316 | 56.34 | 2 | 281.1 | 1.2 | 109.5 | 9.5 |
| 0 2 −8 | 1.6295 | 56.42 | 2 | 452.1 | 3.0 | 120.5 | 11.4 |
| 6 4 0 | 1.6163 | 56.92 | 2 | 388.0 | 2.2 | 87.8 | 6.0 |
| 6 3 2 | 1.6039 | 57.40 | 2 | 467.0 | 3.1 | 89.3 | 6.1 |
| 5 5 4 | 1.5958 | 57.72 | 2 | 688.0 | 6.7 | 169.6 | 21.9 |
| 1 −2 8 | 1.5825 | 58.25 | 2 | 610.6 | 5.2 | 129.0 | 12.5 |
| 1 −5 6 | 1.5803 | 58.35 | 2 | 438.5 | 2.7 | 88.0 | 5.8 |
| 3 7 −4 | 1.5757 | 58.53 | 2 | 584.9 | 4.7 | 144.4 | 15.5 |
| −2 2 8 | 1.5553 | 59.37 | 2 | 366.9 | 1.8 | 104.9 | 8.0 |
| 4 −5 0 | 1.5432 | 59.89 | 2 | 290.0 | 1.1 | 148.7 | 15.9 |
| 2 8 4 | 1.5213 | 60.84 | 2 | 619.6 | 4.8 | 147.3 | 15.2 |
| 2 −2 8 | 1.5010 | 61.75 | 2 | 310.4 | 1.2 | 102.5 | 7.2 |
| 3 8 4 | 1.4881 | 62.35 | 2 | 491.9 | 2.9 | 123.9 | 10.4 |
| 6 3 −4 | 1.4869 | 62.40 | 2 | 341.8 | 1.4 | 136.5 | 12.6 |
| 2 9 0 | 1.4757 | 62.93 | 2 | 533.9 | 3.3 | 123.6 | 10.2 |
| 6 1 4 | 1.4686 | 63.27 | 2 | 387.4 | 1.7 | 108.9 | 7.9 |
| 2 8 −4 | 1.4636 | 63.51 | 2 | 364.7 | 1.5 | 114.7 | 8.7 |
| 6 4 −4 | 1.4580 | 63.79 | 2 | 391.0 | 1.7 | 109.7 | 7.9 |
| 4 −6 0 | 1.4062 | 66.43 | 2 | 295.1 | 0.9 | 97.5 | 5.9 |
| 1 9 4 | 1.3713 | 68.35 | 2 | 425.3 | 1.8 | 106.5 | 6.8 |

### Limits

As a test, six supercells were drawn from the harmonic phonons' own distribution of displacements, with zero-point motion. This is the rms force that the harmonic constants miss in them, as a share of the whole, at the first of 100, 300 and 600 K where it passes 40%. A large share need not shift an element's mean frequency much.

| T (K) | All atoms of S4 | Mg | Br | Rb | Au |
| --- | --- | --- | --- | --- | --- |
| 300 | 33% | 34% | 32% | 45% | 31% |
| 600 | 49% | 50% | 47% | 62% | 43% |

Texture, absorption, anomalous scattering and diffuse scattering are left out. In S4 49% of the rms force at 600 K isn't harmonic, so its values at that temperature and above are rough. For Rb in S4 45% of the rms force isn't harmonic at 300 K, so that element's motion is rough from there. No separate long-range electric term is added to the phonons, so the splitting of longitudinal from transverse optical modes is missing at Γ and rough near it.

## Local structure and the atoms' vibrations of polymorph S4

The phonons here are calculated in the learned interatomic potential that was used for the structure search.

Total scattering and X-ray absorption fine structure see distances between atoms, blurred by vibration. Neighbours tend to move together, so the blur is less than their separate motions would give. For two atoms joined by the unit vector d, the mean square relative displacement is σ² = d·U₁·d + d·U₂·d − 2⟨(d·u₁)(d·u₂)⟩, where U is an atom's own mean square displacement and the last term is summed over all the phonons with their phases.

### Polymorph S4

The phonons are the learned potential's, from a supercell of 224 atoms and a mesh of 8×6×6 wave vectors. Distances are those of its static structure, with no thermal expansion.

#### Near contacts

Each row is a set of contacts that symmetry makes equal, in the first shell of its two elements. Two elements are listed if their shortest distance is within 1.25 times the larger of their nearest-neighbour distances. A shell ends at the widest gap in their distances that begins within 1.35 times the shortest. σ² is in Å². The last column is the share of the two atoms' separate motion at 300 K that their moving together removes.

| Pair | Length (Å) | In the primitive cell | σ² at 20 K | σ² at 100 K | σ² at 200 K | σ² at 300 K | σ² at 450 K | σ² at 600 K | Correlation |
| --- | --- | --- | --- | --- | --- | --- | --- | --- | --- |
| Mg–Br | 2.521 | 2 | 0.0033 | 0.0037 | 0.0049 | 0.0065 | 0.0092 | 0.0120 | 83% |
| Mg–Br | 2.563 | 2 | 0.0035 | 0.0040 | 0.0055 | 0.0074 | 0.0106 | 0.0138 | 79% |
| Mg–Br | 2.582 | 2 | 0.0037 | 0.0042 | 0.0059 | 0.0080 | 0.0115 | 0.0150 | 75% |
| Mg–Br | 2.588 | 2 | 0.0037 | 0.0042 | 0.0059 | 0.0081 | 0.0115 | 0.0151 | 75% |
| Mg–Br | 2.608 | 2 | 0.0038 | 0.0046 | 0.0067 | 0.0092 | 0.0132 | 0.0173 | 76% |
| Mg–Br | 2.608 | 2 | 0.0037 | 0.0044 | 0.0062 | 0.0085 | 0.0122 | 0.0160 | 75% |
| Mg–Br | 2.611 | 2 | 0.0041 | 0.0047 | 0.0068 | 0.0094 | 0.0135 | 0.0178 | 76% |
| Mg–Br | 2.623 | 2 | 0.0042 | 0.0049 | 0.0072 | 0.0100 | 0.0144 | 0.0189 | 76% |
| Mg–Br | 2.632 | 2 | 0.0040 | 0.0048 | 0.0071 | 0.0098 | 0.0141 | 0.0185 | 70% |
| Mg–Br | 2.643 | 2 | 0.0041 | 0.0050 | 0.0074 | 0.0103 | 0.0149 | 0.0195 | 68% |
| Mg–Br | 2.648 | 2 | 0.0046 | 0.0055 | 0.0082 | 0.0114 | 0.0165 | 0.0217 | 71% |
| Mg–Br | 2.651 | 2 | 0.0045 | 0.0054 | 0.0080 | 0.0112 | 0.0162 | 0.0213 | 70% |
| Mg–Br | 2.678 | 2 | 0.0044 | 0.0055 | 0.0083 | 0.0116 | 0.0169 | 0.0222 | 69% |
| Mg–Br | 2.690 | 2 | 0.0050 | 0.0062 | 0.0095 | 0.0134 | 0.0195 | 0.0257 | 63% |
| Mg–Br | 2.700 | 2 | 0.0052 | 0.0066 | 0.0103 | 0.0146 | 0.0213 | 0.0281 | 62% |
| Mg–Br | 2.704 | 2 | 0.0051 | 0.0064 | 0.0099 | 0.0140 | 0.0205 | 0.0270 | 62% |
| Mg–Br | 2.720 | 2 | 0.0049 | 0.0064 | 0.0100 | 0.0142 | 0.0207 | 0.0273 | 61% |
| Mg–Br | 2.724 | 2 | 0.0057 | 0.0075 | 0.0121 | 0.0173 | 0.0254 | 0.0336 | 58% |
| Mg–Br | 2.736 | 2 | 0.0049 | 0.0066 | 0.0105 | 0.0150 | 0.0219 | 0.0289 | 63% |
| Mg–Br | 2.757 | 2 | 0.0056 | 0.0078 | 0.0128 | 0.0183 | 0.0269 | 0.0356 | 52% |
| Mg–Br | 2.757 | 2 | 0.0057 | 0.0079 | 0.0129 | 0.0185 | 0.0271 | 0.0359 | 49% |
| Mg–Br | 2.765 | 2 | 0.0056 | 0.0077 | 0.0125 | 0.0179 | 0.0262 | 0.0347 | 48% |
| Mg–Br | 2.813 | 2 | 0.0068 | 0.0103 | 0.0176 | 0.0255 | 0.0377 | 0.0500 | 36% |
| Mg–Br | 2.821 | 2 | 0.0062 | 0.0089 | 0.0149 | 0.0215 | 0.0317 | 0.0420 | 40% |
| Rb–Br | 3.216 | 2 | 0.0033 | 0.0051 | 0.0088 | 0.0128 | 0.0189 | 0.0251 | 65% |
| Rb–Br | 3.292 | 2 | 0.0041 | 0.0071 | 0.0128 | 0.0189 | 0.0280 | 0.0372 | 71% |
| Rb–Br | 3.393 | 2 | 0.0047 | 0.0097 | 0.0180 | 0.0266 | 0.0396 | 0.0526 | 54% |
| Rb–Br | 3.398 | 2 | 0.0044 | 0.0084 | 0.0155 | 0.0229 | 0.0340 | 0.0452 | 48% |
| Rb–Br | 3.413 | 2 | 0.0046 | 0.0088 | 0.0162 | 0.0239 | 0.0355 | 0.0473 | 58% |
| Rb–Br | 3.414 | 2 | 0.0050 | 0.0098 | 0.0183 | 0.0270 | 0.0402 | 0.0535 | 60% |
| Rb–Br | 3.425 | 2 | 0.0044 | 0.0085 | 0.0156 | 0.0230 | 0.0343 | 0.0456 | 47% |
| Rb–Br | 3.437 | 2 | 0.0041 | 0.0085 | 0.0158 | 0.0232 | 0.0346 | 0.0460 | 47% |
| Rb–Br | 3.438 | 2 | 0.0049 | 0.0097 | 0.0180 | 0.0266 | 0.0397 | 0.0528 | 53% |
| Rb–Br | 3.439 | 2 | 0.0051 | 0.0103 | 0.0193 | 0.0285 | 0.0425 | 0.0565 | 64% |
| Rb–Br | 3.456 | 2 | 0.0052 | 0.0107 | 0.0199 | 0.0295 | 0.0439 | 0.0585 | 57% |
| Rb–Br | 3.481 | 2 | 0.0056 | 0.0126 | 0.0237 | 0.0352 | 0.0525 | 0.0699 | 59% |
| Rb–Br | 3.493 | 2 | 0.0053 | 0.0110 | 0.0206 | 0.0305 | 0.0455 | 0.0605 | 46% |
| Rb–Br | 3.509 | 2 | 0.0055 | 0.0115 | 0.0217 | 0.0321 | 0.0479 | 0.0637 | 53% |
| Rb–Br | 3.511 | 2 | 0.0053 | 0.0110 | 0.0205 | 0.0304 | 0.0453 | 0.0603 | 46% |
| Rb–Br | 3.514 | 2 | 0.0053 | 0.0112 | 0.0210 | 0.0312 | 0.0465 | 0.0618 | 43% |
| Rb–Br | 3.528 | 2 | 0.0055 | 0.0121 | 0.0228 | 0.0338 | 0.0504 | 0.0671 | 47% |
| Rb–Br | 3.537 | 2 | 0.0065 | 0.0155 | 0.0296 | 0.0440 | 0.0658 | 0.0875 | 44% |
| Rb–Br | 3.539 | 2 | 0.0057 | 0.0125 | 0.0236 | 0.0351 | 0.0523 | 0.0697 | 44% |
| Rb–Br | 3.587 | 2 | 0.0057 | 0.0127 | 0.0241 | 0.0357 | 0.0533 | 0.0709 | 38% |
| Rb–Br | 3.596 | 2 | 0.0061 | 0.0146 | 0.0278 | 0.0413 | 0.0617 | 0.0821 | 38% |
| Rb–Br | 3.612 | 2 | 0.0066 | 0.0159 | 0.0305 | 0.0453 | 0.0677 | 0.0901 | 41% |
| Rb–Br | 3.628 | 2 | 0.0066 | 0.0164 | 0.0314 | 0.0467 | 0.0698 | 0.0929 | 37% |
| Rb–Br | 3.678 | 2 | 0.0069 | 0.0176 | 0.0339 | 0.0504 | 0.0753 | 0.1003 | 35% |
| Rb–Br | 3.679 | 2 | 0.0075 | 0.0209 | 0.0404 | 0.0602 | 0.0901 | 0.1200 | 22% |
| Rb–Br | 3.685 | 2 | 0.0062 | 0.0156 | 0.0298 | 0.0444 | 0.0663 | 0.0883 | 27% |
| Rb–Br | 3.706 | 2 | 0.0091 | 0.0271 | 0.0528 | 0.0787 | 0.1178 | 0.1570 | 19% |
| Rb–Br | 3.769 | 2 | 0.0089 | 0.0263 | 0.0512 | 0.0764 | 0.1143 | 0.1523 | 13% |
| Rb–Br | 3.842 | 2 | 0.0083 | 0.0240 | 0.0465 | 0.0694 | 0.1038 | 0.1383 | 10% |
| Rb–Br | 3.864 | 2 | 0.0074 | 0.0216 | 0.0419 | 0.0624 | 0.0933 | 0.1243 | 16% |
| Rb–Br | 3.893 | 2 | 0.0096 | 0.0291 | 0.0568 | 0.0848 | 0.1269 | 0.1691 | 9% |
| Rb–Br | 3.928 | 2 | 0.0073 | 0.0204 | 0.0393 | 0.0585 | 0.0875 | 0.1166 | 15% |
| Rb–Br | 3.930 | 2 | 0.0100 | 0.0323 | 0.0633 | 0.0945 | 0.1415 | 0.1885 | 9% |
| Au–Br | 2.402 | 2 | 0.0013 | 0.0014 | 0.0019 | 0.0026 | 0.0037 | 0.0049 | 95% |
| Au–Br | 2.410 | 2 | 0.0013 | 0.0015 | 0.0020 | 0.0028 | 0.0040 | 0.0052 | 94% |
| Au–Br | 2.410 | 2 | 0.0013 | 0.0015 | 0.0020 | 0.0028 | 0.0040 | 0.0052 | 97% |
| Au–Br | 2.421 | 2 | 0.0014 | 0.0015 | 0.0022 | 0.0030 | 0.0043 | 0.0057 | 95% |
| Au–Br | 2.423 | 2 | 0.0013 | 0.0015 | 0.0022 | 0.0030 | 0.0042 | 0.0056 | 94% |
| Au–Br | 2.425 | 2 | 0.0014 | 0.0016 | 0.0022 | 0.0031 | 0.0044 | 0.0058 | 93% |
| Au–Br | 2.427 | 2 | 0.0014 | 0.0015 | 0.0022 | 0.0030 | 0.0043 | 0.0056 | 97% |
| Au–Br | 2.441 | 2 | 0.0015 | 0.0017 | 0.0025 | 0.0034 | 0.0049 | 0.0065 | 95% |
| Rb–Au | 3.436 | 2 | 0.0042 | 0.0096 | 0.0182 | 0.0270 | 0.0403 | 0.0537 | 57% |
| Rb–Au | 3.492 | 2 | 0.0041 | 0.0096 | 0.0181 | 0.0269 | 0.0402 | 0.0535 | 52% |
| Rb–Au | 3.671 | 2 | 0.0054 | 0.0151 | 0.0291 | 0.0434 | 0.0649 | 0.0865 | 36% |
| Rb–Au | 3.859 | 2 | 0.0047 | 0.0117 | 0.0224 | 0.0333 | 0.0498 | 0.0663 | 35% |
| Rb–Au | 3.865 | 2 | 0.0058 | 0.0165 | 0.0320 | 0.0477 | 0.0714 | 0.0951 | 40% |
| Au–Au | 2.859 | 2 | 0.0019 | 0.0036 | 0.0066 | 0.0097 | 0.0144 | 0.0192 | 76% |
| Au–Au | 2.930 | 2 | 0.0023 | 0.0049 | 0.0092 | 0.0136 | 0.0203 | 0.0270 | 68% |

Where a shell is narrow, a measurement sees its thermal σ² and the static variance of its lengths added together. By kind, and split at any gap of over 0.2 Å, these are:

| Pair | Contacts in the primitive cell | Mean length (Å) | Static variance (Å²) | Thermal σ² at 20 K (Å²) | At 300 K | Range of lengths (Å) | Range of σ² at 300 K |
| --- | --- | --- | --- | --- | --- | --- | --- |
| Mg–Br | 48 | 2.673 | 0.0060 | 0.0047 | 0.0130 | 2.521 to 2.821 | 0.0065 to 0.0255 |
| Rb–Br | 66 | 3.571 | 0.0318 | 0.0061 | 0.0419 | 3.216 to 3.930 | 0.0128 to 0.0945 |
| Au–Br | 16 | 2.420 | 0.0001 | 0.0014 | 0.0030 | 2.402 to 2.441 | 0.0026 to 0.0034 |
| Rb–Au | 10 | 3.665 | 0.0320 | 0.0048 | 0.0357 | 3.436 to 3.865 | 0.0269 to 0.0477 |
| Au–Au | 4 | 2.894 | 0.0013 | 0.0021 | 0.0117 | 2.859 to 2.930 | 0.0097 to 0.0136 |

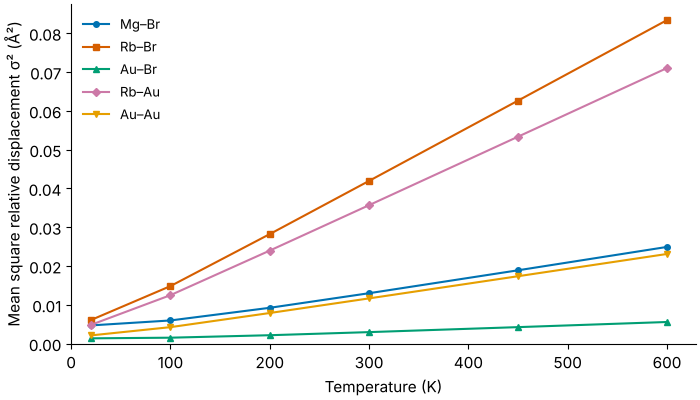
The mean σ² of each kind of near contact in S4. A stiff bond has a small value that rises slowly.

#### Pair distribution

Every pair within 13.5 Å adds a Gaussian of variance σ² at its distance. With ρᵢⱼ(r) the pairs of two elements per Å and per atom, each counted from both of its atoms, ρ the atoms per Å³ and w an element's weight, G(r) = Σ wᵢ·wⱼ·ρᵢⱼ(r)/(⟨w⟩²·r) − 4πr·ρ. Here ρ = 1/29.698. For X-rays w is taken as the atomic number, and for neutrons it is the natural element's scattering length in pymatgen's table. At 300 K, in 1/Å²:

| r (Å) | X-rays | neutrons |
| --- | --- | --- |
| 1.20 | −0.51 | −0.51 |
| 1.30 | −0.55 | −0.55 |
| 1.40 | −0.59 | −0.59 |
| 1.50 | −0.63 | −0.63 |
| 1.60 | −0.68 | −0.68 |
| 1.70 | −0.72 | −0.72 |
| 1.80 | −0.76 | −0.76 |
| 1.90 | −0.80 | −0.80 |
| 2.00 | −0.85 | −0.85 |
| 2.10 | −0.89 | −0.89 |
| 2.20 | −0.93 | −0.93 |
| 2.30 | −0.65 | −0.77 |
| 2.40 | 2.10 | 0.99 |
| 2.50 | 0.32 | 0.41 |
| 2.60 | −0.52 | 0.43 |
| 2.70 | −0.47 | 0.29 |
| 2.80 | −0.33 | −0.22 |
| 2.90 | −0.35 | −0.65 |
| 3.00 | −0.70 | −0.95 |
| 3.10 | −0.88 | −0.97 |
| 3.20 | −0.63 | −0.67 |
| 3.30 | −0.07 | −0.16 |
| 3.40 | 0.59 | 0.45 |
| 3.50 | 1.20 | 1.07 |
| 3.60 | 1.68 | 1.62 |
| 3.70 | 1.90 | 1.88 |
| 3.80 | 1.82 | 1.76 |
| 3.90 | 1.46 | 1.32 |
| 4.00 | 0.92 | 0.72 |
| 4.10 | 0.43 | 0.20 |
| 4.20 | 0.09 | −0.16 |
| 4.30 | −0.17 | −0.37 |
| 4.40 | −0.39 | −0.49 |
| 4.50 | −0.58 | −0.53 |
| 4.60 | −0.72 | −0.50 |
| 4.70 | −0.76 | −0.38 |
| 4.80 | −0.63 | −0.16 |
| 4.90 | −0.74 | −0.32 |
| 5.00 | −0.86 | −0.56 |
| 5.10 | −0.79 | −0.59 |
| 5.20 | −0.68 | −0.57 |
| 5.30 | −0.59 | −0.56 |
| 5.40 | −0.52 | −0.54 |
| 5.50 | −0.48 | −0.54 |
| 5.60 | −0.45 | −0.56 |
| 5.70 | −0.32 | −0.48 |
| 5.80 | −0.11 | −0.28 |
| 5.90 | 0.10 | −0.02 |
| 6.00 | 0.22 | 0.18 |
| 6.10 | 0.28 | 0.33 |
| 6.20 | 0.36 | 0.46 |
| 6.30 | 0.49 | 0.57 |
| 6.40 | 0.68 | 0.70 |
| 6.50 | 0.86 | 0.82 |
| 6.60 | 0.95 | 0.88 |
| 6.70 | 0.91 | 0.83 |
| 6.80 | 0.75 | 0.64 |
| 6.90 | 0.51 | 0.36 |
| 7.00 | 0.26 | 0.07 |
| 7.10 | 0.06 | −0.14 |
| 7.20 | −0.08 | −0.23 |
| 7.30 | −0.18 | −0.23 |
| 7.40 | −0.26 | −0.20 |
| 7.50 | −0.32 | −0.16 |
| 7.60 | −0.37 | −0.17 |
| 7.70 | −0.41 | −0.23 |
| 7.80 | −0.44 | −0.32 |
| 7.90 | −0.44 | −0.37 |
| 8.00 | −0.40 | −0.36 |

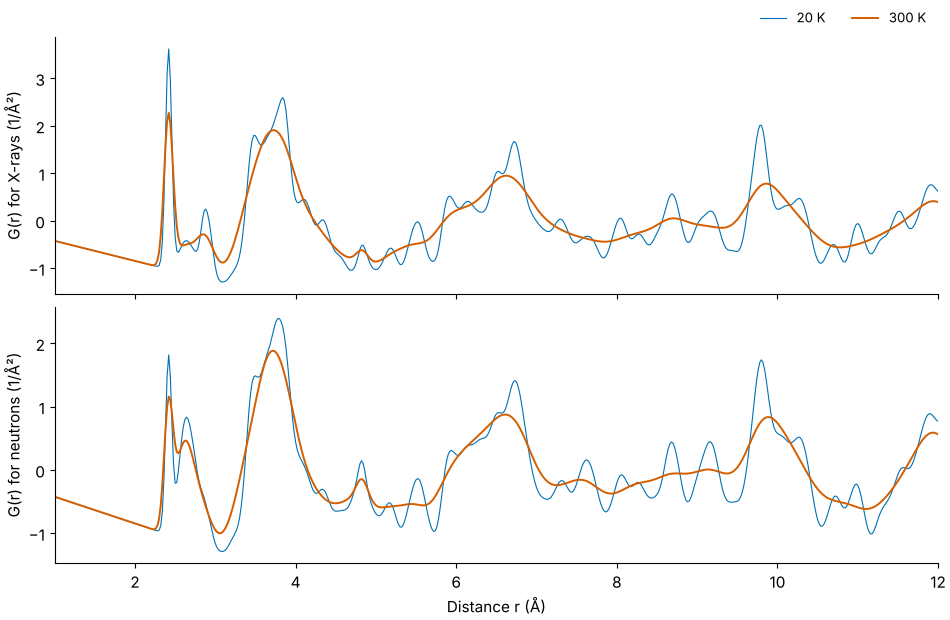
The reduced pair distribution function of S4 at 20 and 300 K, weighted for X-rays and for neutrons. The peaks' widths come from harmonic vibration alone, with no instrument's blur.

#### Kinetic energies and isotopes

An atom's kinetic energy K is half of its share of every mode's energy, and its mean force constant is its mass times its mean square angular frequency. K exceeds the classical 3kT/2 by an amount that, when hot, goes as the force constant over the mass, so among one element's sites the stiffest draws the heavy isotopes most. Modes too soft to count elsewhere are given their classical energy here. For a nominal isotope one unit heavier than the element's mean mass m, whether or not it has one, ln β = (K/kT − 3/2)/(m + 1), to first order in the mass. For the first site below at 300 K that is (42.670/25.852 − 1.5)/(24.30 + 1) = 5.95×10⁻³. Between two phases at equilibrium the difference of their 1000 ln β is the vibrational part of the fractionation, per thousand. In the heaviest elements the nucleus's size matters more.

| Element | Atoms | Nearest neighbour (Å) | K at 20 K (meV) | K at 300 K | K at 600 K | Force constant (N/m) | 1000 ln β at 300 K | At 600 K |
| --- | --- | --- | --- | --- | --- | --- | --- | --- |
| Mg | 2 | 2.521 | 20.319 | 42.670 | 79.541 | 77 | 5.95 | 1.52 |
| Mg | 2 | 2.563 | 20.042 | 42.542 | 79.474 | 74 | 5.75 | 1.47 |
| Mg | 2 | 2.582 | 19.384 | 42.302 | 79.349 | 70 | 5.39 | 1.37 |
| Mg | 2 | 2.588 | 20.526 | 42.659 | 79.533 | 77 | 5.93 | 1.51 |
| Br | 2 | 2.521 | 8.637 | 39.586 | 77.964 | 52 | 0.39 | 0.10 |
| Br | 2 | 2.410 | 11.109 | 40.209 | 78.280 | 92 | 0.68 | 0.17 |
| Br | 2 | 2.421 | 10.418 | 40.012 | 78.180 | 79 | 0.59 | 0.15 |
| Br | 2 | 2.402 | 9.576 | 39.939 | 78.144 | 75 | 0.56 | 0.14 |
| Br | 2 | 2.410 | 10.421 | 40.055 | 78.202 | 82 | 0.61 | 0.15 |
| Br | 2 | 2.427 | 9.728 | 39.885 | 78.115 | 71 | 0.53 | 0.13 |
| Br | 2 | 2.425 | 12.452 | 40.497 | 78.425 | 111 | 0.82 | 0.21 |
| Br | 2 | 2.700 | 9.185 | 39.583 | 77.960 | 51 | 0.38 | 0.10 |
| Br | 2 | 2.720 | 9.589 | 39.662 | 78.000 | 56 | 0.42 | 0.11 |
| Br | 2 | 2.643 | 9.935 | 39.746 | 78.043 | 62 | 0.46 | 0.12 |
| Br | 2 | 2.582 | 9.592 | 39.740 | 78.041 | 62 | 0.46 | 0.12 |
| Br | 2 | 2.563 | 10.198 | 39.881 | 78.113 | 71 | 0.53 | 0.13 |
| Br | 2 | 2.611 | 9.117 | 39.632 | 77.986 | 55 | 0.41 | 0.10 |
| Br | 2 | 2.423 | 11.209 | 40.165 | 78.257 | 89 | 0.66 | 0.17 |
| Br | 2 | 2.632 | 9.717 | 39.705 | 78.022 | 59 | 0.44 | 0.11 |
| Br | 2 | 2.608 | 9.732 | 39.734 | 78.037 | 61 | 0.46 | 0.12 |
| Rb | 2 | 3.216 | 6.711 | 39.213 | 77.774 | 30 | 0.19 | 0.05 |
| Rb | 2 | 3.398 | 6.192 | 39.127 | 77.731 | 24 | 0.16 | 0.04 |
| Rb | 2 | 3.393 | 5.754 | 39.072 | 77.703 | 20 | 0.13 | 0.03 |
| Rb | 2 | 3.414 | 6.579 | 39.171 | 77.753 | 27 | 0.18 | 0.04 |
| Au | 2 | 2.410 | 7.567 | 39.561 | 77.952 | 124 | 0.15 | 0.04 |
| Au | 1 | 2.410 | 8.181 | 39.686 | 78.016 | 144 | 0.18 | 0.04 |
| Au | 2 | 2.402 | 7.633 | 39.592 | 77.968 | 129 | 0.16 | 0.04 |
| Au | 2 | 2.421 | 6.901 | 39.460 | 77.901 | 108 | 0.13 | 0.03 |
| Au | 1 | 2.427 | 7.744 | 39.590 | 77.967 | 129 | 0.16 | 0.04 |

### Limits

As a test, six supercells were drawn from the harmonic phonons' own distribution of displacements, with zero-point motion. This is the rms force that the harmonic constants miss in them, as a share of the whole, at the first of 100, 300 and 600 K where it passes 40%. A large share need not shift an element's mean frequency much.

| T (K) | All atoms of S4 | Mg | Br | Rb | Au |
| --- | --- | --- | --- | --- | --- |
| 300 | 33% | 34% | 32% | 45% | 31% |
| 600 | 49% | 50% | 47% | 62% | 43% |

The motion is harmonic, so the peaks are symmetric. These values have no error bar of their own. In S4 49% of the rms force at 600 K isn't harmonic, so its values at that temperature and above are rough. For Rb in S4 45% of the rms force isn't harmonic at 300 K, so that element's motion is rough from there. No separate long-range electric term is added to the phonons, so the splitting of longitudinal from transverse optical modes is missing at Γ and rough near it. The Rb–Au shell has no clear end, as the next distance after 3.865 Å is 4.072 Å.

## Optical properties of RbMgAuBr4 in polymorph S4

It is one ordered structure, in space group P-1.

#### Set-up

The cell has 56 atoms, and these vectors in Å, which fix the axes x, y and z and all fractional coordinates: a₁ = (9.8439, -0.0350, -0.0001); a₂ = (3.6436, 12.6326, -0.0433); a₃ = (0.0122, 0.6245, 13.5200). The ground state is that of r²SCAN+rVV10 in VASP, at 600 eV on a 2×2×2 mesh, with 464 valence electrons.

```
       N       E                     dE             d eps       ncg     rms          rms(c)
DAV:   1    -0.104659979744E+04   -0.10466E+04   -0.11945E+01  6832   0.227E+01    0.384E+01
DAV:   2    -0.104672249061E+04   -0.12269E+00   -0.33100E+00  7312   0.764E+00    0.292E+01
DAV:   3    -0.104655866814E+04    0.16382E+00   -0.10823E+00  8352   0.800E+00    0.230E+01
DAV:   4    -0.104656318211E+04   -0.45140E-02   -0.59405E-01  7880   0.477E+00    0.377E+00
DAV:   5    -0.104655640168E+04    0.67804E-02   -0.16432E-01  8408   0.155E+00    0.498E+00
DAV:   6    -0.104655616006E+04    0.24163E-03   -0.44159E-02  9008   0.132E+00    0.289E+00
DAV:   7    -0.104655777921E+04   -0.16192E-02   -0.17258E-02  8360   0.499E-01    0.267E+00
DAV:   8    -0.104655699791E+04    0.78130E-03   -0.26810E-03  8848   0.340E-01    0.215E+00
DAV:   9    -0.104655466381E+04    0.23341E-02   -0.54473E-03  7216   0.308E-01    0.363E+00
DAV:  10    -0.104655341460E+04    0.12492E-02   -0.39377E-03  7744   0.235E-01    0.303E+00
DAV:  11    -0.104655339572E+04    0.18884E-04   -0.22735E-03  7864   0.146E-01    0.138E-01
DAV:  12    -0.104655342108E+04   -0.25360E-04   -0.30719E-04  6712   0.669E-02    0.166E-01
DAV:  13    -0.104655340846E+04    0.12618E-04   -0.16303E-04  5496   0.581E-02
   1 F= -.10465534E+04 E0= -.10465534E+04  d E =-.798670E-30
```

Its density was then held while many empty bands were found on other meshes. ε₂ is the sum of the squared dipoles of all the vertical transitions at each energy, broadened by Gaussians of 0.1 eV, since tetrahedra need too much memory in so large a cell. This treats electrons and holes as independent, so it has no excitons, no local fields and no transitions that need a phonon. These are the optical run's main settings.

```
ENCUT = 600
NBANDS = 690
ISMEAR = 0
SIGMA = 0.1
METAGGA = R2SCAN
LUSE_VDW = True
BPARAM = 11.95
CPARAM = 0.0093
ICHARG = 11
LOPTICS = True
OMEGAMAX = 120
NEDOS = 12001
CSHIFT = 1e-06
```

#### Convergence

On the 2×2×1 mesh VASP's real part begins with the static tensor:

```
  frequency dependent      REAL DIELECTRIC FUNCTION (independent particle, no local field effects) density-density
     E(ev)        X           Y           Z
    0.000000    3.726595    3.789538    3.772573
```

On the 3×3×2 mesh VASP's real part begins with the static tensor:

```
  frequency dependent      REAL DIELECTRIC FUNCTION (independent particle, no local field effects) density-density
     E(ev)        X           Y           Z
    0.000000    3.722946    3.788524    3.743450
```

| Mesh | Distinct points | Bands | Complete to (eV) | Least direct gap (eV) | ε₁(0) along x | Along y | Along z | Mean |
| --- | --- | --- | --- | --- | --- | --- | --- | --- |
| 2×2×1 | 4 | 704 | 23.58 | 2.373 | 3.726 | 3.789 | 3.772 | 3.763 |
| 3×3×2 | 10 | 704 | 23.56 | 2.373 | 3.723 | 3.788 | 3.743 | 3.751 |

A run is complete up to its top band's lowest level, measured from the valence top. VASP rounds the number of bands up to suit its processors, so two meshes can have unlike numbers. The finer mesh is the one used from here on. As a check, the static limit was also summed directly from the dipoles at the mesh's points, as ε = 1 + (8π e²/V) Σ w r²/ΔE, where r² is the squared dipole as a mean over x, y and z, with e² = 14.400 eV Å, V = 1683.26 Å³ and w each point's weight with its spins. That gives 3.751, against 3.752 from VASP. Up to 21 eV, where both runs are complete, this sum is 3.693 on the coarser mesh and 3.681 on the finer. The table shows how this sum and the oscillator strengths build up with the transitions' energy.

| Up to (eV) | ε₁(0) so far | Electrons' worth of strength |
| --- | --- | --- |
| 3 | 1.010 | 0.10 |
| 4 | 1.062 | 0.90 |
| 5 | 1.314 | 7.47 |
| 6 | 1.609 | 18.50 |
| 7 | 1.986 | 38.01 |
| 8 | 2.319 | 60.83 |
| 9 | 2.619 | 87.23 |
| 10 | 2.869 | 114.72 |
| 12 | 3.222 | 166.09 |
| 14 | 3.391 | 200.36 |
| 16 | 3.491 | 227.58 |
| 18 | 3.578 | 258.58 |
| 20 | 3.657 | 292.76 |
| 22 | 3.699 | 315.57 |
| 24 | 3.725 | 332.15 |
| 26 | 3.740 | 343.27 |
| 28 | 3.745 | 348.13 |
| 30 | 3.748 | 350.40 |
| all | 3.751 | 361.14 |

A complete set of bands would give about the cell's 464 electrons, so 103 are missing, all in transitions above 23.56 eV. One electron's strength at the energy ΔE adds (4π e² ħ²/mV)/ΔE² = 0.82 eV²/ΔE² to the static permittivity. So the permittivity here is too low, by at most 103 × 0.82/23.56² = 0.15, and by less as far as those transitions lie higher.

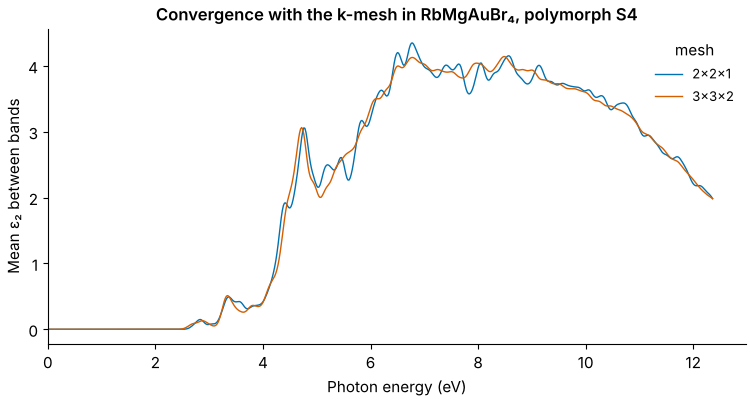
The mean ε₂ of transitions between bands on each k-mesh, as calculated, with no shift and no further smoothing.

#### The gap

The band edges were sought on the finer mesh and in a further run at the held density, at Γ and at the band edges' own points. These are VASP's levels in eV round the gap, where the edges and the least direct gap lie.

```
 k-point     1 :       0.0000    0.0000    0.0000
  band No.  band energies     occupation
    231       0.8262      2.00000
    232       1.0203      2.00000
    233       3.3930      0.00000
    234       3.8595      0.00000
```

So r²SCAN+rVV10 has the valence top at Γ and the conduction bottom at Γ, and its gap is 3.3930 − 1.0203 = 2.373 eV. The least direct gap is 2.373 eV, at Γ.

A semilocal functional tends to make gaps too narrow, so the levels were calculated again in the hybrid HSE06. A gap needs fewer k-points than a spectrum does. It was run at 500 eV on a 2×2×1 mesh, with the band edges' own points added at no weight where the mesh lacks them. r²SCAN was run first with the same settings and no rVV10, to give the starting orbitals and a gap to compare with.

```
 k-point     1 :       0.0000    0.0000    0.0000
  band No.  band energies     occupation
    231       0.8415      2.00000
    232       1.0350      2.00000
    233       3.4429      0.00000
    234       3.8905      0.00000
```

Its gap is 3.4429 − 1.0350 = 2.408 eV, and its least direct gap among these few points 2.408 eV. The hybrid then took these settings and cycles.

```
ENCUT = 500
NBANDS = 256
GGA = PE
LHFCALC = True
HFSCREEN = 0.20787
PRECFOCK = Fast
```

```
       N       E                     dE             d eps       ncg     rms          rms(c)
DAV:   1    -0.191183871070E+03   -0.19118E+03   -0.64123E+00  2944   0.199E+01    0.163E+01
DAV:   2    -0.191302235674E+03   -0.11836E+00   -0.81468E-01  3440   0.251E+00    0.149E+01
DAV:   3    -0.191301974593E+03    0.26108E-03   -0.77974E-02  3520   0.112E+00    0.121E+01
DAV:   4    -0.191295800893E+03    0.61737E-02   -0.30208E-02  2944   0.801E-01    0.895E+00
DAV:   5    -0.191295070861E+03    0.73003E-03   -0.17206E-02  2384   0.460E-01    0.691E+00
DAV:   6    -0.191295244674E+03   -0.17381E-03   -0.65841E-03  1952   0.284E-01    0.525E+00
DAV:   7    -0.191295249100E+03   -0.44260E-05   -0.16263E-03  1376   0.294E-01
   1 F= -.19129525E+03 E0= -.19129525E+03  d E =-.741798E-48
```

These are its levels at every point that was run.

```
 k-point     1 :       0.0000    0.0000    0.0000
  band No.  band energies     occupation
    231       0.3596      2.00000
    232       0.5861      2.00000
    233       3.7192      0.00000
    234       4.2821      0.00000
 k-point     2 :       0.5000    0.0000    0.0000
  band No.  band energies     occupation
    231       0.4004      2.00000
    232       0.5394      2.00000
    233       4.1267      0.00000
    234       4.2432      0.00000
 k-point     3 :       0.0000    0.5000    0.0000
  band No.  band energies     occupation
    231       0.3470      2.00000
    232       0.5649      2.00000
    233       3.9548      0.00000
    234       4.2799      0.00000
 k-point     4 :       0.5000    0.5000    0.0000
  band No.  band energies     occupation
    231       0.3869      2.00000
    232       0.5194      2.00000
    233       4.0825      0.00000
    234       4.2213      0.00000
```

The valence top lies at Γ and the conduction bottom at Γ, so the gap is 3.7192 − 0.5861 = 3.133 eV. Among these points the least direct gap is 3.133 eV, at Γ. At the same settings the hybrid thus changes the gap by +0.725 eV. Those settings, with no rVV10, a lower cutoff and fewer points, take the gap from r²SCAN+rVV10's 2.373 to 2.408 eV, which no error bar here covers. Against the gap of the spectrum's own bands, HSE06's lies 3.1331 − 2.3727 = 0.7604 eV higher. Moving all their empty levels up by that puts their least direct gap at 2.373 + 0.760 = 3.13 eV.

For an error bar both were run again on a 1×1×1 mesh. First r²SCAN, then HSE06:

```
 k-point     1 :       0.0000    0.0000    0.0000
  band No.  band energies     occupation
    231       0.8483      2.00000
    232       1.0390      2.00000
    233       3.4447      0.00000
    234       3.8936      0.00000
```

```
 k-point     1 :       0.0000    0.0000    0.0000
  band No.  band energies     occupation
    231       0.3591      2.00000
    232       0.5879      2.00000
    233       3.7265      0.00000
    234       4.2872      0.00000
```

Here the gaps are 3.4447 − 1.0390 = 2.406 eV and 3.7265 − 0.5879 = 3.139 eV, so the hybrid's change is +0.733 eV. HSE06's gaps on the two meshes differ by |3.1331 − 3.1386| = 0.0055 eV.

Heavy atoms' orbitals make up part of the band edges, so r²SCAN was also run with spinors and spin–orbit coupling, self-consistently on a 2×1×1 mesh with the band edges' own points added. These are the edges without the coupling, and then with it, where each level holds one electron.

```
 k-point     1 :       0.0000    0.0000    0.0000
  band No.  band energies     occupation
    231       0.6065      2.00000
    232       0.7992      2.00000
    233       3.2055      0.00000
    234       3.6531      0.00000
```

```
 k-point     1 :       0.0000    0.0000    0.0000
  band No.  band energies     occupation
    461       0.6960      1.00000
    462       0.6960      1.00000
    463       0.8824      1.00000
    464       0.8824      1.00000
    465       3.2086      0.00000
    466       3.2086      0.00000
    467       3.6501      0.00000
    468       3.6501      0.00000
```

The gap goes from 3.2055 − 0.7992 = 2.406 eV to 3.2086 − 0.8824 = 2.326 eV, a change of -0.080 eV. Added to HSE06's gap, that gives 3.05 eV. The spectrum below leaves the coupling out.

#### Which transitions are allowed

A transition's oscillator strength along an axis is f = ΔE |r|² / (ħ²/2m), with r the dipole between its two states, read from VASP's file WAVEDER. It is added up over degenerate levels, for one spin. ħ²/2m is 3.810 eV Å². Here and below, physical constants are CODATA's. V1 is the highest filled band and C1 the lowest empty one. Here a transition counts as allowed if f reaches 0.05 along some axis, as forbidden if it stays under 0.001, and as weak in between. These are the lowest at the points of the further run, among those from at most the 11 highest filled bands to at most the 7 lowest empty ones, with r²SCAN+rVV10's own energies.

At Γ:

| ΔE (eV) | From | To | r² along x, y, z (Å²) | f along x | f along y | f along z | Kind |
| --- | --- | --- | --- | --- | --- | --- | --- |
| 2.373 | V1 (Au d 67% and Br p 23%) | C1 (Br p 27%, Au d 27%, Au s 18% and Br s 17%) | 0.0000, 0.0000, 0.0000 | 0.0000 | 0.0000 | 0.0000 | forbidden |
| 2.567 | V2 (Au d 71% and Br p 20%) | C1 (Br p 27%, Au d 27%, Au s 18% and Br s 17%) | 0.0000, 0.0000, 0.0000 | 0.0000 | 0.0000 | 0.0000 | forbidden |
| 2.839 | V1 (Au d 67% and Br p 23%) | C2 (Br p 35%, Au s 27% and Au d 20%) | 0.1006, 0.0201, 0.0005 | 0.0750 | 0.0150 | 0.0004 | allowed |
| 3.033 | V2 (Au d 71% and Br p 20%) | C2 (Br p 35%, Au s 27% and Au d 20%) | 0.0452, 0.0599, 0.0190 | 0.0360 | 0.0477 | 0.0152 | weak |
| 3.095 | V3 (Br p 59% and Au d 39%) | C1 (Br p 27%, Au d 27%, Au s 18% and Br s 17%) | 0.0000, 0.0000, 0.0000 | 0.0000 | 0.0000 | 0.0000 | forbidden |
| 3.171 | V1 (Au d 67% and Br p 23%) | C3 (Br p 39%, Au s 30% and Au d 16%) | 0.0002, 0.0321, 0.0087 | 0.0001 | 0.0267 | 0.0073 | weak |
| 3.226 | V4 (Br p 68% and Au d 30%) | C1 (Br p 27%, Au d 27%, Au s 18% and Br s 17%) | 0.0039, 0.0172, 0.0103 | 0.0033 | 0.0146 | 0.0088 | weak |
| 3.262 | V1 (Au d 67% and Br p 23%) | C4 (Br p 36%, Au s 27% and Au d 19%) | 0.0000, 0.0000, 0.0000 | 0.0000 | 0.0000 | 0.0000 | forbidden |
| 3.285 | V5 (Br p 58% and Au d 40%) | C1 (Br p 27%, Au d 27%, Au s 18% and Br s 17%) | 0.0000, 0.0000, 0.0000 | 0.0000 | 0.0000 | 0.0000 | forbidden |
| 3.306 | V6 (Br p 62% and Au d 36%) | C1 (Br p 27%, Au d 27%, Au s 18% and Br s 17%) | 0.0000, 0.0000, 0.0000 | 0.0000 | 0.0000 | 0.0000 | forbidden |
| 3.326 | V1 (Au d 67% and Br p 23%) | C5 (Br p 36%, Au s 21% and Au d 20%) | 0.2601, 0.1938, 0.0528 | 0.2271 | 0.1692 | 0.0461 | allowed |
| 3.352 | V7 (Br p 55% and Au d 39%) | C1 (Br p 27%, Au d 27%, Au s 18% and Br s 17%) | 0.0280, 0.0013, 0.0328 | 0.0247 | 0.0012 | 0.0289 | weak |

The lowest transition, at Γ, goes from Au d 67% and Br p 23% to Br p 27%, Au d 27%, Au s 18% and Br s 17%. It is forbidden. The lowest allowed one at the points listed lies 0.466 eV higher, at Γ.

#### The spectrum

These are rows of VASP's imaginary part, every 0.1 eV and then every 0.5, on the 3×3×2 mesh, from just under the gap, before any shift.

```
  frequency dependent IMAGINARY DIELECTRIC FUNCTION (independent particle, no local field effects) density-density
     E(ev)      X         Y         Z
    2.100000    0.000000    0.000000    0.000000
    2.200000    0.000000    0.000000    0.000000
    2.300000    0.000002    0.000000    0.000002
    2.400000    0.000225    0.000018    0.000321
    2.500000    0.007170    0.000600    0.010570
    2.600000    0.055154    0.004537    0.062247
    2.700000    0.134085    0.014210    0.107007
    2.800000    0.169306    0.038383    0.125699
    2.900000    0.159347    0.059296    0.162032
    3.000000    0.091899    0.068849    0.079621
    3.100000    0.042778    0.073956    0.035251
    3.200000    0.138820    0.301043    0.107959
    3.300000    0.490823    0.703478    0.225946
    3.400000    0.538315    0.543792    0.273247
    3.500000    0.339565    0.278561    0.335028
    3.600000    0.248131    0.221076    0.321275
    3.700000    0.217242    0.232716    0.414784
    3.800000    0.277666    0.264688    0.550159
    3.900000    0.360985    0.273053    0.403414
    4.000000    0.424781    0.325258    0.471307
    4.100000    0.646906    0.474512    0.754270
    4.200000    0.795033    0.679949    0.860177
    4.300000    1.190048    0.965232    1.001491
    4.400000    2.212380    1.476044    1.301921
    4.500000    2.652305    1.858441    1.743597
    4.600000    2.634831    2.519479    2.361268
    4.700000    3.153483    3.070526    2.946389
    4.800000    2.719205    2.884065    2.563186
    4.900000    1.975684    2.564727    2.276301
    5.000000    1.800963    2.233337    2.251121
    5.100000    1.760017    2.160077    2.146055
    5.200000    1.836576    2.433200    2.276482
    5.300000    1.975288    2.646702    2.358703
    5.400000    2.148822    2.934933    2.463622
    5.500000    2.332664    3.016780    2.553324
    5.600000    2.417158    2.981725    2.664288
    5.700000    2.478691    3.077031    2.741234
    5.800000    2.633802    3.328997    2.964904
    5.900000    2.828501    3.546893    2.993442
    6.000000    3.110395    3.869906    3.111830
    6.100000    3.306941    4.151134    3.052099
    6.200000    3.500013    4.145969    2.910928
    6.300000    3.560522    4.366705    3.025856
    6.400000    3.672582    4.529536    3.188253
    6.500000    3.820252    4.673761    3.461448
    6.600000    3.723940    4.729602    3.494123
    6.700000    3.761014    4.728566    3.734367
    6.800000    3.833707    4.638676    3.897623
    6.900000    3.910466    4.343146    3.909428
    7.000000    4.040702    4.090340    3.943532
    7.100000    4.005344    3.685546    4.186397
    7.200000    3.959690    3.353781    4.503396
    7.300000    3.846901    3.402631    4.543973
    7.400000    3.795933    3.634723    4.285568
    7.500000    3.821744    3.760703    4.149713
    7.600000    3.887712    3.616306    4.093054
    7.700000    3.931668    3.353258    4.174002
    7.800000    3.950700    3.243695    4.387132
    7.900000    4.213914    3.275702    4.526342
    8.000000    4.318583    3.227022    4.563547
    8.100000    4.267107    3.221290    4.498166
    8.200000    4.230813    3.262011    4.282025
    8.300000    4.277018    3.426218    4.175827
    8.400000    4.315779    3.595115    4.303981
    8.500000    4.237560    3.696840    4.482497
    8.600000    4.005146    3.708778    4.412005
    8.700000    3.861793    3.781792    4.214107
    8.800000    3.825732    3.792775    4.204195
    8.900000    3.986214    3.766013    4.047836
    9.000000    4.060364    3.830682    3.915940
    9.100000    3.906442    3.806311    3.847959
    9.200000    3.798771    3.747187    3.824092
    9.300000    3.727357    3.656541    3.929383
    9.400000    3.690107    3.600056    3.896256
    9.500000    3.705509    3.697572    3.765620
    9.600000    3.639299    3.709378    3.684350
    9.700000    3.611583    3.703116    3.634771
    9.800000    3.548589    3.717902    3.679195
    9.900000    3.426978    3.772664    3.676341
   10.000000    3.367134    3.822310    3.620897
   10.100000    3.314463    3.778953    3.475374
   10.200000    3.300309    3.675797    3.411873
   10.300000    3.261580    3.695416    3.357098
   10.400000    3.171557    3.692899    3.325340
   10.500000    3.150157    3.688420    3.300765
   10.600000    3.126561    3.629969    3.260900
   10.700000    3.084710    3.583554    3.236343
   10.800000    3.045069    3.573256    3.136168
   10.900000    2.951104    3.528378    3.054029
   11.000000    2.797768    3.384284    2.975064
   11.100000    2.744708    3.284371    2.890463
   11.200000    2.770188    3.206927    2.795181
   11.300000    2.743366    3.033044    2.716924
   11.400000    2.740587    2.925651    2.646064
   11.500000    2.688956    2.807282    2.538658
   11.600000    2.617788    2.696415    2.462396
   11.700000    2.538935    2.714664    2.410408
   11.800000    2.406796    2.596091    2.382026
   11.900000    2.373993    2.456549    2.261439
   12.000000    2.288819    2.339802    2.199302
   12.100000    2.228575    2.182409    2.093210
   12.200000    2.170295    2.080013    1.984994
   12.300000    2.112334    1.979800    1.959115
   12.500000    2.002041    1.862982    1.851667
   13.000000    1.778368    1.649618    1.615905
   13.500000    1.616579    1.445578    1.497911
   14.000000    1.398307    1.240961    1.305560
   14.500000    1.251940    1.153677    1.308345
   15.000000    1.221178    1.084836    1.234409
   15.500000    1.196918    1.024513    1.119819
   16.000000    1.120688    0.977730    1.130838
   16.500000    1.150579    1.089598    1.097932
   17.000000    1.194113    1.189534    1.189827
   17.500000    1.119321    1.230192    1.173796
   18.000000    1.208476    1.334452    1.228492
   18.500000    1.318757    1.357258    1.256599
   19.000000    1.169156    1.164049    1.104436
   19.500000    1.090441    1.025941    1.096886
   20.000000    0.917262    0.908028    0.899295
   20.500000    0.830950    0.795714    0.828843
   21.000000    0.666073    0.669822    0.677346
   21.500000    0.630891    0.615315    0.592509
   22.000000    0.562773    0.546973    0.568409
   22.500000    0.541881    0.505867    0.525887
   23.000000    0.471131    0.450539    0.457650
   23.500000    0.430655    0.404564    0.421089
```

Every transition under 30 eV was moved up by the 0.760 eV that brings the gap to HSE06's, with its dipole kept, and ε₁ was found again. That takes the mean static permittivity from 3.75 to 3.51, with principal values from 3.40 to 3.62.

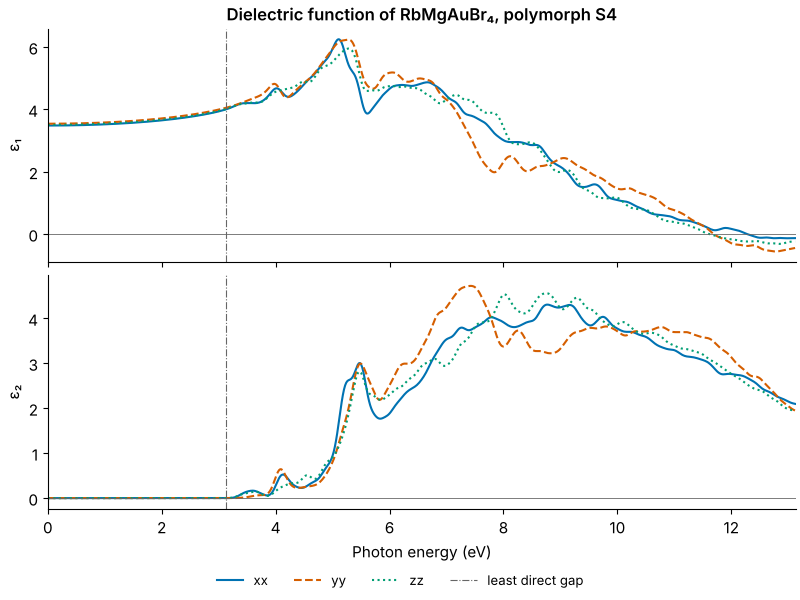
The real (top) and imaginary (bottom) diagonal parts of the dielectric tensor from independent transitions in r²SCAN+rVV10, moved up by 0.76 eV to HSE06's gap, smoothed by 0.05 eV.

The table gives the tensor that results, in the axes above, each value as a mean over 0.02 eV. The complex index is n + ik = √ε, the absorption coefficient is α = 4πk/λ, and the reflectance face on is |(√ε − 1)/(√ε + 1)|². In the table n, k and α are those of the mean of the tensor's diagonal, and R is the mean over its three principal polarisations.

| Energy (eV) | ε₁ xx | ε₁ yy | ε₁ zz | ε₁ xy | ε₁ xz | ε₁ yz | ε₂ xx | ε₂ yy | ε₂ zz | ε₂ xy | ε₂ xz | ε₂ yz | n | k | α (1/µm) | R (%) |
| --- | --- | --- | --- | --- | --- | --- | --- | --- | --- | --- | --- | --- | --- | --- | --- | --- |
| 0.0 | 3.48 | 3.54 | 3.50 | -0.09 | 0.00 | -0.05 | 0.00 | 0.00 | 0.00 | 0.00 | 0.00 | 0.00 | 1.873 | 0.000 | 0.00 | 9.2 |
| 0.5 | 3.49 | 3.55 | 3.51 | -0.09 | 0.00 | -0.05 | 0.00 | 0.00 | 0.00 | 0.00 | 0.00 | 0.00 | 1.876 | 0.000 | 0.00 | 9.3 |
| 1.0 | 3.52 | 3.58 | 3.54 | -0.09 | 0.00 | -0.06 | 0.00 | 0.00 | 0.00 | 0.00 | 0.00 | 0.00 | 1.883 | 0.000 | 0.00 | 9.4 |
| 1.5 | 3.57 | 3.63 | 3.59 | -0.09 | 0.00 | -0.06 | 0.00 | 0.00 | 0.00 | 0.00 | 0.00 | 0.00 | 1.897 | 0.000 | 0.00 | 9.6 |
| 2.0 | 3.65 | 3.71 | 3.67 | -0.09 | 0.00 | -0.07 | 0.00 | 0.00 | 0.00 | 0.00 | 0.00 | 0.00 | 1.917 | 0.000 | 0.00 | 9.9 |
| 2.2 | 3.69 | 3.75 | 3.71 | -0.09 | 0.00 | -0.07 | 0.00 | 0.00 | 0.00 | 0.00 | 0.00 | 0.00 | 1.928 | 0.000 | 0.00 | 10.0 |
| 2.3 | 3.71 | 3.77 | 3.73 | -0.09 | -0.01 | -0.07 | 0.00 | 0.00 | 0.00 | 0.00 | 0.00 | 0.00 | 1.933 | 0.000 | 0.00 | 10.1 |
| 2.4 | 3.74 | 3.80 | 3.75 | -0.09 | -0.01 | -0.08 | 0.00 | 0.00 | 0.00 | 0.00 | 0.00 | 0.00 | 1.940 | 0.000 | 0.00 | 10.2 |
| 2.5 | 3.76 | 3.83 | 3.78 | -0.09 | -0.01 | -0.08 | 0.00 | 0.00 | 0.00 | 0.00 | 0.00 | 0.00 | 1.946 | 0.000 | 0.00 | 10.3 |
| 2.6 | 3.79 | 3.85 | 3.81 | -0.09 | -0.01 | -0.08 | 0.00 | 0.00 | 0.00 | 0.00 | 0.00 | 0.00 | 1.954 | 0.000 | 0.00 | 10.4 |
| 2.7 | 3.82 | 3.88 | 3.84 | -0.09 | -0.01 | -0.09 | 0.00 | 0.00 | 0.00 | 0.00 | 0.00 | 0.00 | 1.962 | 0.000 | 0.00 | 10.5 |
| 2.8 | 3.86 | 3.92 | 3.87 | -0.09 | -0.01 | -0.09 | 0.00 | 0.00 | 0.00 | 0.00 | 0.00 | 0.00 | 1.970 | 0.000 | 0.00 | 10.7 |
| 2.9 | 3.89 | 3.95 | 3.91 | -0.09 | -0.01 | -0.10 | 0.00 | 0.00 | 0.00 | 0.00 | 0.00 | 0.00 | 1.979 | 0.000 | 0.00 | 10.8 |
| 3.0 | 3.94 | 3.99 | 3.95 | -0.08 | -0.02 | -0.10 | 0.00 | 0.00 | 0.00 | 0.00 | 0.00 | 0.00 | 1.990 | 0.000 | 0.00 | 11.0 |
| 3.1 | 3.98 | 4.04 | 3.99 | -0.08 | -0.02 | -0.11 | 0.00 | 0.00 | 0.00 | 0.00 | 0.00 | 0.00 | 2.001 | 0.000 | 0.00 | 11.1 |
| 3.2 | 4.04 | 4.09 | 4.05 | -0.07 | -0.02 | -0.11 | 0.00 | 0.00 | 0.00 | 0.00 | 0.00 | 0.00 | 2.015 | 0.000 | 0.01 | 11.3 |
| 3.3 | 4.13 | 4.14 | 4.13 | -0.05 | -0.01 | -0.12 | 0.02 | 0.00 | 0.02 | 0.00 | 0.01 | 0.00 | 2.033 | 0.004 | 0.12 | 11.6 |
| 3.4 | 4.20 | 4.21 | 4.18 | -0.03 | -0.03 | -0.14 | 0.09 | 0.01 | 0.09 | 0.02 | 0.04 | 0.00 | 2.048 | 0.015 | 0.53 | 11.8 |
| 3.5 | 4.20 | 4.28 | 4.19 | -0.02 | -0.09 | -0.16 | 0.15 | 0.02 | 0.11 | 0.05 | 0.02 | 0.00 | 2.055 | 0.023 | 0.81 | 11.9 |
| 3.6 | 4.20 | 4.35 | 4.23 | -0.04 | -0.09 | -0.17 | 0.18 | 0.05 | 0.14 | 0.09 | -0.02 | -0.01 | 2.064 | 0.030 | 1.09 | 12.1 |
| 3.7 | 4.20 | 4.42 | 4.20 | -0.06 | -0.09 | -0.20 | 0.13 | 0.06 | 0.14 | 0.09 | -0.03 | -0.02 | 2.068 | 0.027 | 1.01 | 12.1 |
| 3.8 | 4.30 | 4.52 | 4.28 | -0.05 | -0.10 | -0.22 | 0.07 | 0.06 | 0.05 | 0.06 | -0.03 | -0.04 | 2.089 | 0.015 | 0.57 | 12.4 |
| 3.9 | 4.49 | 4.73 | 4.45 | 0.06 | -0.15 | -0.30 | 0.05 | 0.12 | 0.05 | 0.06 | -0.03 | -0.07 | 2.135 | 0.017 | 0.67 | 13.1 |
| 4.0 | 4.72 | 4.88 | 4.58 | 0.17 | -0.21 | -0.32 | 0.26 | 0.47 | 0.16 | 0.32 | -0.17 | -0.25 | 2.175 | 0.068 | 2.77 | 13.8 |
| 4.1 | 4.58 | 4.51 | 4.61 | -0.17 | -0.06 | -0.10 | 0.57 | 0.72 | 0.25 | 0.58 | -0.30 | -0.35 | 2.141 | 0.119 | 4.96 | 13.6 |
| 4.2 | 4.37 | 4.34 | 4.66 | -0.46 | 0.07 | 0.01 | 0.47 | 0.42 | 0.30 | 0.36 | -0.23 | -0.19 | 2.114 | 0.093 | 3.97 | 13.0 |
| 4.3 | 4.44 | 4.51 | 4.69 | -0.46 | 0.09 | -0.04 | 0.29 | 0.24 | 0.34 | 0.17 | -0.17 | -0.11 | 2.134 | 0.068 | 2.98 | 13.1 |
| 4.4 | 4.60 | 4.69 | 4.81 | -0.44 | 0.11 | -0.09 | 0.23 | 0.22 | 0.33 | 0.09 | -0.11 | -0.10 | 2.169 | 0.060 | 2.67 | 13.6 |
| 4.5 | 4.81 | 4.85 | 4.92 | -0.40 | 0.07 | -0.12 | 0.22 | 0.25 | 0.50 | 0.03 | -0.09 | -0.14 | 2.206 | 0.073 | 3.34 | 14.2 |
| 4.6 | 5.00 | 4.99 | 4.84 | -0.38 | 0.10 | -0.06 | 0.32 | 0.26 | 0.50 | -0.01 | -0.08 | -0.13 | 2.225 | 0.081 | 3.77 | 14.5 |
| 4.7 | 5.16 | 5.19 | 5.06 | -0.36 | 0.08 | -0.12 | 0.37 | 0.29 | 0.39 | -0.05 | -0.02 | -0.07 | 2.268 | 0.077 | 3.68 | 15.1 |
| 4.8 | 5.42 | 5.45 | 5.35 | -0.33 | 0.04 | -0.17 | 0.50 | 0.38 | 0.58 | -0.12 | -0.01 | -0.09 | 2.328 | 0.104 | 5.08 | 16.0 |
| 4.9 | 5.60 | 5.70 | 5.39 | -0.21 | 0.00 | -0.21 | 0.71 | 0.55 | 0.82 | -0.20 | 0.04 | -0.08 | 2.363 | 0.147 | 7.28 | 16.6 |
| 5.0 | 5.93 | 5.94 | 5.52 | 0.05 | -0.14 | -0.32 | 0.88 | 0.79 | 0.89 | -0.16 | 0.05 | -0.10 | 2.414 | 0.176 | 8.94 | 17.4 |
| 5.1 | 6.36 | 6.19 | 5.73 | 0.22 | -0.32 | -0.45 | 1.56 | 1.17 | 1.11 | 0.22 | -0.07 | -0.24 | 2.482 | 0.258 | 13.35 | 18.5 |
| 5.2 | 5.95 | 6.20 | 5.90 | -0.06 | -0.32 | -0.45 | 2.54 | 1.62 | 1.46 | 0.55 | -0.36 | -0.41 | 2.482 | 0.378 | 19.91 | 19.1 |
| 5.3 | 5.27 | 6.28 | 5.99 | -0.29 | -0.21 | -0.56 | 2.61 | 2.08 | 1.95 | 0.63 | -0.50 | -0.62 | 2.460 | 0.450 | 24.18 | 19.2 |
| 5.4 | 5.15 | 6.00 | 5.73 | -0.60 | -0.11 | -0.37 | 2.81 | 2.80 | 2.67 | 0.76 | -0.82 | -1.18 | 2.439 | 0.566 | 30.96 | 19.9 |
| 5.5 | 4.34 | 5.21 | 4.85 | -1.15 | 0.46 | 0.43 | 3.13 | 3.08 | 2.90 | 0.61 | -0.92 | -1.31 | 2.289 | 0.663 | 36.98 | 19.8 |
| 5.6 | 3.75 | 4.75 | 4.54 | -1.31 | 0.71 | 0.78 | 2.34 | 2.71 | 2.35 | 0.01 | -0.56 | -0.75 | 2.161 | 0.571 | 32.41 | 17.3 |
| 5.7 | 4.04 | 4.63 | 4.64 | -1.12 | 0.80 | 0.78 | 1.91 | 2.47 | 2.31 | -0.22 | -0.42 | -0.50 | 2.168 | 0.514 | 29.67 | 16.3 |
| 5.8 | 4.26 | 4.79 | 4.57 | -1.13 | 0.92 | 0.75 | 1.75 | 2.13 | 2.18 | -0.40 | -0.18 | -0.24 | 2.181 | 0.463 | 27.24 | 15.6 |
| 5.9 | 4.50 | 5.12 | 4.73 | -1.02 | 0.89 | 0.65 | 1.80 | 2.27 | 2.20 | -0.68 | 0.03 | -0.14 | 2.237 | 0.467 | 27.95 | 16.1 |
| 6.0 | 4.67 | 5.18 | 4.74 | -0.73 | 0.91 | 0.66 | 1.86 | 2.51 | 2.29 | -0.89 | 0.18 | -0.05 | 2.259 | 0.491 | 29.86 | 16.6 |
| 6.1 | 4.77 | 5.20 | 4.75 | -0.35 | 0.90 | 0.61 | 2.07 | 2.76 | 2.44 | -0.82 | 0.47 | 0.10 | 2.278 | 0.532 | 32.90 | 17.2 |
| 6.2 | 4.79 | 5.02 | 4.70 | -0.27 | 0.67 | 0.46 | 2.21 | 2.99 | 2.45 | -0.49 | 0.71 | 0.16 | 2.270 | 0.562 | 35.30 | 17.4 |
| 6.3 | 4.77 | 4.87 | 4.74 | -0.48 | 0.40 | 0.43 | 2.37 | 2.99 | 2.61 | -0.39 | 0.79 | 0.09 | 2.266 | 0.586 | 37.40 | 17.6 |
| 6.4 | 4.74 | 4.91 | 4.67 | -0.52 | 0.17 | 0.53 | 2.45 | 3.00 | 2.69 | -0.51 | 0.69 | 0.15 | 2.266 | 0.599 | 38.83 | 17.7 |
| 6.5 | 4.80 | 5.00 | 4.70 | -0.53 | 0.17 | 0.52 | 2.53 | 3.17 | 2.83 | -0.49 | 0.63 | 0.37 | 2.285 | 0.622 | 40.95 | 18.1 |
| 6.6 | 4.85 | 4.97 | 4.54 | -0.67 | 0.01 | 0.28 | 2.70 | 3.42 | 3.00 | -0.55 | 0.71 | 0.52 | 2.287 | 0.665 | 44.47 | 18.6 |
| 6.7 | 4.89 | 4.94 | 4.45 | -0.74 | -0.14 | 0.11 | 2.95 | 3.65 | 3.02 | -0.78 | 0.60 | 0.43 | 2.291 | 0.700 | 47.52 | 19.0 |
| 6.8 | 4.76 | 4.79 | 4.29 | -0.63 | -0.19 | 0.03 | 3.18 | 4.02 | 3.14 | -1.03 | 0.52 | 0.41 | 2.277 | 0.757 | 52.16 | 19.4 |
| 6.9 | 4.65 | 4.43 | 4.16 | -0.38 | -0.28 | -0.09 | 3.39 | 4.15 | 2.97 | -1.14 | 0.46 | 0.36 | 2.241 | 0.781 | 54.60 | 19.4 |
| 7.0 | 4.43 | 4.33 | 4.33 | -0.22 | -0.33 | -0.19 | 3.55 | 4.23 | 2.94 | -1.09 | 0.32 | 0.26 | 2.237 | 0.799 | 56.70 | 19.6 |
| 7.1 | 4.29 | 4.12 | 4.42 | -0.21 | -0.32 | -0.17 | 3.57 | 4.43 | 3.05 | -1.06 | 0.17 | 0.07 | 2.227 | 0.827 | 59.50 | 19.8 |
| 7.2 | 4.19 | 3.86 | 4.50 | -0.21 | -0.19 | -0.06 | 3.77 | 4.61 | 3.33 | -1.26 | 0.09 | 0.07 | 2.225 | 0.878 | 64.04 | 20.3 |
| 7.3 | 3.88 | 3.50 | 4.29 | 0.13 | -0.13 | -0.10 | 3.80 | 4.70 | 3.48 | -1.43 | 0.10 | 0.13 | 2.175 | 0.917 | 67.86 | 20.5 |
| 7.4 | 3.81 | 3.19 | 4.33 | 0.42 | -0.04 | -0.23 | 3.71 | 4.72 | 3.57 | -1.29 | 0.12 | 0.03 | 2.154 | 0.929 | 69.68 | 20.7 |
| 7.5 | 3.75 | 2.81 | 4.19 | 0.58 | -0.02 | -0.14 | 3.80 | 4.71 | 3.83 | -1.17 | 0.26 | -0.14 | 2.127 | 0.968 | 73.58 | 21.1 |
| 7.6 | 3.65 | 2.41 | 3.97 | 0.69 | -0.15 | -0.03 | 3.86 | 4.53 | 3.92 | -0.99 | 0.33 | -0.14 | 2.078 | 0.987 | 76.03 | 21.1 |
| 7.7 | 3.55 | 2.18 | 3.87 | 0.76 | -0.27 | 0.02 | 3.97 | 4.25 | 3.90 | -0.93 | 0.29 | -0.13 | 2.044 | 0.989 | 77.15 | 20.9 |
| 7.8 | 3.30 | 1.97 | 3.91 | 0.94 | -0.31 | 0.05 | 4.04 | 3.96 | 4.01 | -0.73 | 0.19 | -0.12 | 2.012 | 0.994 | 78.60 | 20.9 |
| 7.9 | 3.14 | 2.01 | 3.83 | 0.90 | -0.36 | 0.11 | 3.97 | 3.50 | 4.31 | -0.47 | 0.12 | -0.14 | 1.991 | 0.987 | 79.01 | 20.4 |
| 8.0 | 3.00 | 2.33 | 3.44 | 0.78 | -0.31 | 0.20 | 3.92 | 3.33 | 4.58 | -0.37 | -0.02 | -0.12 | 1.979 | 0.996 | 80.80 | 20.1 |
| 8.1 | 2.95 | 2.53 | 2.99 | 0.76 | -0.19 | 0.27 | 3.82 | 3.49 | 4.45 | -0.34 | -0.03 | 0.00 | 1.956 | 1.002 | 82.24 | 20.0 |
| 8.2 | 2.95 | 2.44 | 2.88 | 0.75 | -0.20 | 0.23 | 3.79 | 3.72 | 4.20 | -0.25 | 0.03 | 0.10 | 1.942 | 1.006 | 83.58 | 20.0 |
| 8.3 | 2.95 | 2.15 | 2.87 | 0.70 | -0.23 | 0.17 | 3.84 | 3.73 | 4.13 | -0.15 | 0.00 | 0.16 | 1.921 | 1.016 | 85.44 | 20.0 |
| 8.4 | 2.90 | 1.99 | 2.92 | 0.58 | -0.23 | 0.11 | 3.92 | 3.50 | 4.09 | -0.15 | -0.10 | 0.14 | 1.902 | 1.008 | 85.81 | 19.6 |
| 8.5 | 2.84 | 2.07 | 2.96 | 0.60 | -0.09 | 0.15 | 3.93 | 3.28 | 4.25 | -0.25 | -0.12 | 0.16 | 1.904 | 1.003 | 86.41 | 19.5 |
| 8.6 | 2.88 | 2.18 | 2.81 | 0.75 | -0.07 | 0.11 | 4.04 | 3.27 | 4.46 | -0.20 | 0.00 | 0.31 | 1.917 | 1.024 | 89.29 | 20.0 |
| 8.7 | 2.70 | 2.18 | 2.55 | 0.78 | -0.15 | -0.13 | 4.30 | 3.26 | 4.56 | 0.02 | -0.01 | 0.31 | 1.898 | 1.063 | 93.75 | 20.5 |
| 8.8 | 2.42 | 2.24 | 2.27 | 0.62 | -0.11 | -0.19 | 4.31 | 3.22 | 4.57 | 0.11 | -0.06 | 0.10 | 1.865 | 1.080 | 96.37 | 20.4 |
| 8.9 | 2.25 | 2.32 | 2.01 | 0.61 | -0.12 | -0.11 | 4.25 | 3.23 | 4.41 | 0.09 | -0.02 | 0.03 | 1.834 | 1.081 | 97.47 | 20.3 |
| 9.0 | 2.17 | 2.43 | 1.98 | 0.59 | -0.14 | -0.04 | 4.24 | 3.31 | 4.20 | 0.21 | -0.09 | 0.03 | 1.828 | 1.071 | 97.68 | 20.1 |
| 9.1 | 2.02 | 2.44 | 2.08 | 0.45 | -0.06 | -0.01 | 4.29 | 3.50 | 4.21 | 0.27 | -0.10 | 0.10 | 1.835 | 1.090 | 100.50 | 20.4 |
| 9.2 | 1.80 | 2.33 | 2.00 | 0.36 | -0.03 | -0.10 | 4.31 | 3.65 | 4.39 | 0.23 | -0.06 | 0.16 | 1.823 | 1.130 | 105.37 | 21.1 |
| 9.3 | 1.54 | 2.19 | 1.71 | 0.34 | -0.07 | -0.21 | 4.14 | 3.70 | 4.49 | 0.19 | -0.02 | 0.10 | 1.776 | 1.158 | 109.16 | 21.6 |
| 9.4 | 1.50 | 2.12 | 1.44 | 0.32 | -0.09 | -0.25 | 3.95 | 3.73 | 4.32 | 0.25 | -0.09 | -0.01 | 1.736 | 1.152 | 109.75 | 21.3 |
| 9.5 | 1.54 | 1.99 | 1.41 | 0.22 | -0.01 | -0.21 | 3.82 | 3.80 | 4.19 | 0.24 | -0.10 | -0.14 | 1.719 | 1.145 | 110.24 | 21.1 |
| 9.6 | 1.62 | 1.87 | 1.24 | 0.17 | 0.03 | -0.11 | 3.87 | 3.77 | 4.18 | 0.18 | -0.02 | -0.19 | 1.706 | 1.155 | 112.42 | 21.2 |
| 9.7 | 1.52 | 1.82 | 1.15 | 0.18 | -0.05 | -0.06 | 4.03 | 3.78 | 3.97 | 0.13 | 0.03 | -0.18 | 1.688 | 1.164 | 114.39 | 21.4 |
| 9.8 | 1.24 | 1.69 | 1.15 | 0.20 | -0.08 | 0.00 | 4.03 | 3.83 | 3.90 | 0.16 | -0.03 | -0.20 | 1.659 | 1.181 | 117.31 | 21.7 |
| 9.9 | 1.13 | 1.55 | 1.15 | 0.12 | -0.04 | 0.08 | 3.84 | 3.79 | 3.80 | 0.18 | -0.05 | -0.18 | 1.627 | 1.171 | 117.46 | 21.3 |
| 10.0 | 1.09 | 1.45 | 1.19 | 0.09 | -0.03 | 0.08 | 3.77 | 3.72 | 3.87 | 0.10 | -0.02 | -0.13 | 1.617 | 1.171 | 118.68 | 21.3 |
| 10.1 | 1.05 | 1.43 | 1.03 | 0.12 | -0.10 | 0.12 | 3.70 | 3.61 | 3.94 | 0.07 | -0.02 | -0.13 | 1.597 | 1.174 | 120.20 | 21.4 |
| 10.2 | 1.03 | 1.49 | 0.87 | 0.11 | -0.08 | 0.17 | 3.70 | 3.63 | 3.85 | 0.06 | -0.11 | -0.09 | 1.585 | 1.176 | 121.57 | 21.5 |
| 10.3 | 0.91 | 1.40 | 0.81 | 0.17 | -0.02 | 0.19 | 3.69 | 3.73 | 3.73 | 0.02 | -0.12 | -0.03 | 1.565 | 1.187 | 123.91 | 21.8 |
| 10.4 | 0.85 | 1.31 | 0.79 | 0.20 | 0.02 | 0.18 | 3.62 | 3.70 | 3.66 | 0.09 | -0.10 | 0.04 | 1.545 | 1.185 | 124.88 | 21.7 |
| 10.5 | 0.75 | 1.26 | 0.79 | 0.14 | 0.05 | 0.13 | 3.60 | 3.71 | 3.65 | 0.10 | -0.06 | 0.10 | 1.534 | 1.191 | 126.71 | 21.8 |
| 10.6 | 0.65 | 1.21 | 0.70 | 0.16 | 0.04 | 0.04 | 3.50 | 3.74 | 3.69 | 0.10 | -0.02 | 0.08 | 1.515 | 1.202 | 129.17 | 22.1 |
| 10.7 | 0.62 | 1.11 | 0.58 | 0.11 | 0.03 | 0.04 | 3.39 | 3.80 | 3.65 | 0.14 | -0.03 | 0.01 | 1.494 | 1.209 | 131.15 | 22.3 |
| 10.8 | 0.60 | 0.95 | 0.45 | 0.08 | 0.03 | 0.08 | 3.35 | 3.81 | 3.57 | 0.08 | 0.00 | 0.01 | 1.467 | 1.219 | 133.46 | 22.6 |
| 10.9 | 0.58 | 0.81 | 0.41 | 0.13 | -0.01 | 0.08 | 3.30 | 3.73 | 3.44 | 0.10 | 0.02 | 0.02 | 1.439 | 1.212 | 133.92 | 22.5 |
| 11.0 | 0.52 | 0.78 | 0.38 | 0.05 | -0.02 | 0.10 | 3.30 | 3.69 | 3.40 | 0.12 | -0.04 | 0.04 | 1.427 | 1.214 | 135.36 | 22.6 |
| 11.1 | 0.44 | 0.69 | 0.35 | 0.04 | 0.03 | 0.13 | 3.21 | 3.69 | 3.33 | 0.06 | -0.03 | 0.08 | 1.403 | 1.215 | 136.66 | 22.7 |
| 11.2 | 0.44 | 0.60 | 0.32 | 0.04 | -0.01 | 0.07 | 3.15 | 3.70 | 3.32 | 0.05 | 0.00 | 0.15 | 1.393 | 1.218 | 138.27 | 22.8 |
| 11.3 | 0.41 | 0.46 | 0.24 | 0.06 | 0.00 | 0.02 | 3.14 | 3.66 | 3.29 | 0.01 | -0.07 | 0.13 | 1.370 | 1.227 | 140.55 | 23.1 |
| 11.4 | 0.34 | 0.37 | 0.18 | 0.08 | 0.09 | -0.01 | 3.11 | 3.62 | 3.25 | 0.03 | -0.02 | 0.14 | 1.349 | 1.234 | 142.55 | 23.4 |
| 11.5 | 0.28 | 0.28 | 0.07 | 0.07 | 0.03 | -0.08 | 3.07 | 3.57 | 3.21 | 0.01 | 0.06 | 0.10 | 1.322 | 1.241 | 144.64 | 23.7 |
| 11.6 | 0.19 | 0.15 | 0.01 | 0.09 | 0.00 | -0.08 | 3.02 | 3.57 | 3.09 | 0.03 | 0.00 | 0.00 | 1.293 | 1.248 | 146.72 | 24.1 |
| 11.7 | 0.11 | -0.02 | -0.04 | 0.06 | 0.03 | 0.02 | 2.89 | 3.48 | 3.03 | 0.02 | 0.03 | -0.04 | 1.255 | 1.248 | 148.04 | 24.4 |
| 11.8 | 0.15 | -0.11 | -0.10 | 0.08 | -0.02 | 0.07 | 2.75 | 3.34 | 2.94 | -0.01 | 0.06 | 0.03 | 1.223 | 1.231 | 147.25 | 24.2 |
| 11.9 | 0.21 | -0.18 | -0.14 | 0.11 | -0.04 | 0.05 | 2.76 | 3.26 | 2.86 | 0.00 | 0.01 | 0.09 | 1.209 | 1.224 | 147.64 | 24.2 |
| 12.0 | 0.16 | -0.31 | -0.17 | 0.11 | 0.01 | -0.01 | 2.77 | 3.14 | 2.75 | 0.03 | 0.02 | 0.10 | 1.180 | 1.223 | 148.80 | 24.5 |
| 12.1 | 0.13 | -0.34 | -0.19 | 0.09 | -0.05 | -0.02 | 2.74 | 2.97 | 2.70 | -0.01 | 0.06 | 0.05 | 1.156 | 1.212 | 148.68 | 24.4 |
| 12.2 | 0.06 | -0.36 | -0.24 | 0.15 | -0.08 | -0.01 | 2.73 | 2.89 | 2.60 | -0.02 | 0.01 | 0.08 | 1.133 | 1.210 | 149.59 | 24.7 |
| 12.3 | -0.02 | -0.39 | -0.24 | 0.17 | -0.07 | -0.06 | 2.66 | 2.74 | 2.51 | 0.04 | -0.03 | 0.07 | 1.102 | 1.196 | 149.13 | 24.7 |
| 12.4 | -0.07 | -0.34 | -0.23 | 0.15 | -0.05 | -0.03 | 2.59 | 2.70 | 2.43 | 0.07 | -0.06 | 0.03 | 1.089 | 1.183 | 148.64 | 24.5 |
| 12.5 | -0.13 | -0.45 | -0.23 | 0.15 | -0.01 | -0.02 | 2.48 | 2.69 | 2.41 | 0.08 | -0.05 | 0.07 | 1.065 | 1.185 | 150.09 | 24.8 |
| 12.6 | -0.10 | -0.52 | -0.30 | 0.13 | 0.00 | -0.07 | 2.39 | 2.53 | 2.34 | 0.10 | -0.03 | 0.08 | 1.033 | 1.172 | 149.65 | 25.0 |
| 12.7 | -0.13 | -0.54 | -0.30 | 0.13 | -0.04 | -0.09 | 2.35 | 2.42 | 2.22 | 0.12 | -0.03 | 0.03 | 1.008 | 1.156 | 148.84 | 25.0 |
| 12.8 | -0.13 | -0.57 | -0.31 | 0.08 | -0.02 | -0.07 | 2.25 | 2.27 | 2.17 | 0.14 | -0.10 | 0.00 | 0.980 | 1.138 | 147.68 | 25.0 |
| 12.9 | -0.13 | -0.52 | -0.31 | 0.04 | 0.05 | -0.06 | 2.22 | 2.14 | 2.04 | 0.10 | -0.07 | 0.01 | 0.958 | 1.113 | 145.52 | 24.5 |
| 13.0 | -0.14 | -0.50 | -0.25 | 0.08 | 0.05 | -0.07 | 2.14 | 2.05 | 1.98 | 0.08 | -0.03 | -0.01 | 0.944 | 1.089 | 143.45 | 24.1 |
| 13.1 | -0.13 | -0.45 | -0.24 | 0.08 | 0.04 | -0.04 | 2.10 | 1.95 | 1.94 | 0.12 | -0.02 | -0.03 | 0.934 | 1.069 | 141.92 | 23.7 |
| 13.5 | -0.16 | -0.30 | -0.19 | 0.05 | 0.05 | -0.02 | 1.90 | 1.72 | 1.70 | 0.09 | 0.00 | -0.06 | 0.887 | 1.001 | 136.92 | 22.3 |
| 14.0 | -0.10 | -0.22 | -0.08 | -0.01 | 0.03 | 0.00 | 1.66 | 1.54 | 1.55 | 0.02 | 0.03 | -0.06 | 0.854 | 0.928 | 131.65 | 20.6 |
| 14.5 | -0.07 | -0.15 | 0.01 | -0.02 | -0.01 | 0.04 | 1.52 | 1.35 | 1.37 | 0.03 | 0.03 | 0.01 | 0.820 | 0.862 | 126.73 | 19.2 |
| 15.0 | 0.00 | 0.03 | 0.16 | -0.01 | 0.01 | 0.05 | 1.27 | 1.17 | 1.32 | 0.03 | 0.04 | -0.01 | 0.813 | 0.772 | 117.32 | 16.3 |
| 15.5 | 0.20 | 0.15 | 0.15 | 0.00 | 0.01 | 0.00 | 1.15 | 1.12 | 1.23 | 0.01 | 0.03 | 0.06 | 0.820 | 0.712 | 111.88 | 14.1 |
| 16.0 | 0.25 | 0.25 | 0.21 | 0.01 | -0.02 | -0.02 | 1.16 | 1.06 | 1.13 | 0.00 | 0.06 | 0.02 | 0.830 | 0.672 | 108.97 | 12.6 |
| 16.5 | 0.28 | 0.31 | 0.35 | 0.03 | -0.10 | -0.03 | 1.17 | 1.03 | 1.14 | -0.02 | 0.04 | 0.01 | 0.858 | 0.648 | 108.43 | 11.4 |
| 17.0 | 0.38 | 0.50 | 0.37 | 0.06 | -0.06 | 0.00 | 1.08 | 1.03 | 1.14 | -0.04 | -0.06 | 0.02 | 0.888 | 0.611 | 105.30 | 9.9 |
| 17.5 | 0.43 | 0.55 | 0.45 | 0.10 | -0.04 | -0.03 | 1.21 | 1.13 | 1.19 | 0.00 | -0.04 | 0.01 | 0.934 | 0.630 | 111.75 | 9.8 |
| 18.0 | 0.34 | 0.47 | 0.39 | 0.05 | -0.02 | -0.04 | 1.15 | 1.24 | 1.22 | 0.08 | -0.05 | -0.05 | 0.913 | 0.660 | 120.40 | 10.9 |
| 18.5 | 0.42 | 0.47 | 0.38 | -0.01 | -0.03 | 0.02 | 1.17 | 1.29 | 1.28 | 0.07 | -0.06 | 0.00 | 0.932 | 0.667 | 125.15 | 10.8 |
| 19.0 | 0.34 | 0.26 | 0.26 | -0.03 | 0.02 | 0.00 | 1.20 | 1.38 | 1.25 | 0.01 | -0.02 | -0.01 | 0.894 | 0.714 | 137.59 | 12.7 |
| 19.5 | 0.17 | 0.02 | 0.07 | 0.03 | 0.01 | 0.03 | 1.27 | 1.35 | 1.22 | -0.02 | -0.04 | -0.03 | 0.827 | 0.774 | 152.95 | 16.0 |
| 20.0 | 0.08 | -0.03 | 0.09 | 0.01 | 0.04 | 0.01 | 1.16 | 1.08 | 1.10 | 0.04 | -0.01 | 0.01 | 0.762 | 0.731 | 148.28 | 16.3 |
| 20.5 | -0.04 | -0.03 | -0.05 | 0.02 | 0.02 | -0.01 | 1.02 | 0.99 | 1.00 | 0.04 | -0.01 | 0.01 | 0.694 | 0.722 | 150.02 | 18.1 |
| 21.0 | 0.01 | -0.05 | -0.02 | 0.01 | -0.01 | -0.01 | 0.91 | 0.86 | 0.88 | 0.04 | 0.00 | -0.02 | 0.658 | 0.672 | 143.03 | 17.8 |
| 21.5 | -0.06 | -0.04 | -0.08 | 0.00 | -0.01 | 0.01 | 0.73 | 0.69 | 0.71 | 0.03 | -0.01 | 0.00 | 0.573 | 0.620 | 135.16 | 19.9 |
| 22.0 | 0.04 | 0.02 | 0.02 | 0.00 | -0.02 | 0.01 | 0.62 | 0.62 | 0.61 | 0.02 | 0.00 | 0.02 | 0.565 | 0.542 | 120.92 | 17.6 |
| 22.5 | 0.06 | 0.04 | 0.06 | -0.01 | 0.00 | 0.01 | 0.59 | 0.58 | 0.57 | 0.01 | -0.01 | 0.01 | 0.564 | 0.515 | 117.39 | 16.8 |
| 23.0 | 0.10 | 0.08 | 0.09 | 0.00 | 0.00 | 0.00 | 0.55 | 0.51 | 0.52 | 0.01 | -0.01 | 0.00 | 0.559 | 0.472 | 110.09 | 15.8 |
| 23.5 | 0.09 | 0.09 | 0.11 | 0.00 | 0.00 | 0.00 | 0.49 | 0.47 | 0.48 | 0.01 | -0.01 | 0.00 | 0.541 | 0.443 | 105.58 | 15.8 |
| 24.0 | 0.13 | 0.13 | 0.13 | 0.01 | 0.01 | 0.00 | 0.45 | 0.42 | 0.44 | 0.03 | -0.01 | 0.00 | 0.541 | 0.404 | 98.26 | 14.8 |

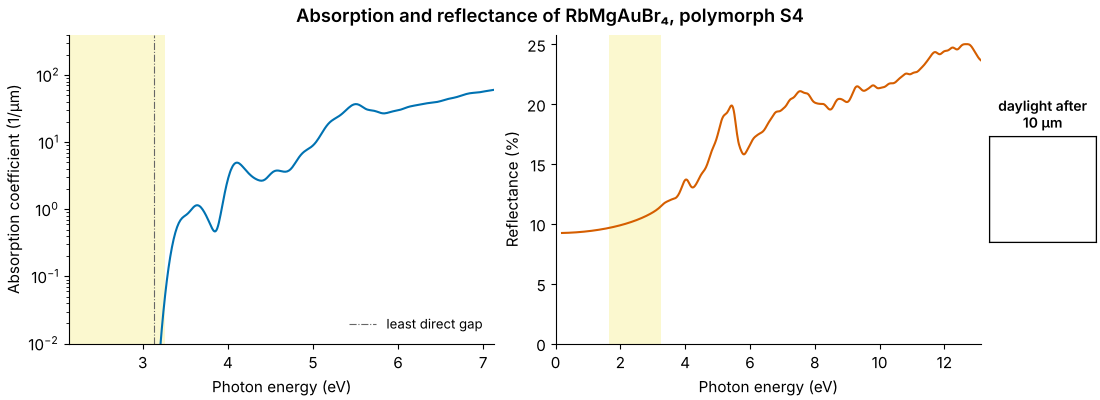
The absorption coefficient of the mean permittivity (left), and the reflectance face on as a mean over polarisations, smoothed by 0.05 eV (middle), moved up by 0.76 eV to HSE06's gap. Yellow marks the visible range. The square is the colour of daylight after 10 µm of the crystal, with no loss to reflection.

Daylight that has passed 10 µm of the crystal has the CIELAB coordinates L* 100, a* 0, b* 0, which is colourless. With no shift it has L* 98, a* -23, b* 108, which is yellow. Daylight and the eye are the CIE's standards, D65 and the observer of 1931. Excitons, which are left out, absorb below the gap, and so could colour it.

These are the most prominent peaks of the mean ε₂ between bands below 13 eV, after smoothing by 0.1 eV. The shares are those of the transitions within 0.25 eV of each, by the shells on which they start and end.

| Energy (eV) | ε₂ | Largest shares |
| --- | --- | --- |
| 4.14 | 0.40 | Au d → Br p 22%, Au d → Au s 13% and Au d → Au d 12% |
| 5.48 | 2.74 | Br p → Br p 16%, Au d → Br p 12% and Au d → Au p 10% |
| 7.56 | 4.08 | Br p → Br p 16%, Au d → Br p 9% and Br p → Au p 8% |

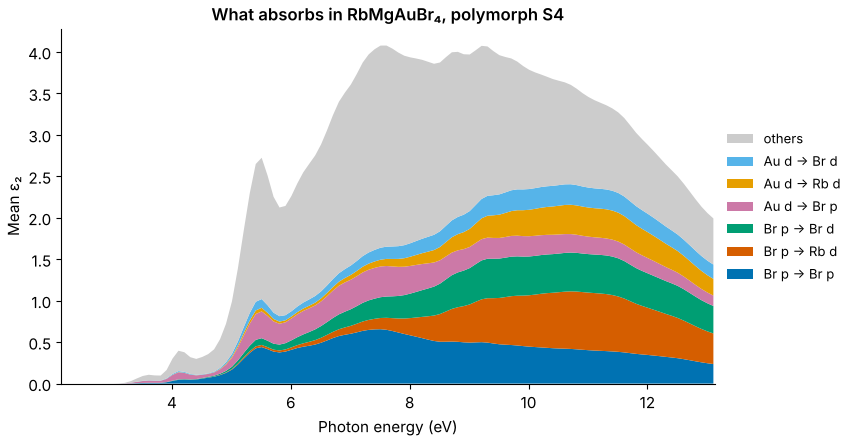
The mean ε₂, moved up by 0.76 eV to HSE06's gap, smoothed by 0.1 eV and split by the shells on which its transitions start and end. The shares are those at the coarser mesh's points, by the states' weights in the atoms' spheres.

#### Energy loss and films

A fast electron loses energy in proportion to −Im(1/ε), which peaks at a plasmon, where ε₁ passes through zero. A peak at which ε₁ stays far from zero comes from transitions between bands, and the main plasmon can lie above the range shown. Local fields, which are left out, move such peaks, and transitions above 30 eV count here only by their static part. The curve is highest near the end of its range, and isn't reliable there, since local fields can damp such a rise strongly and the calculated bands are running out.

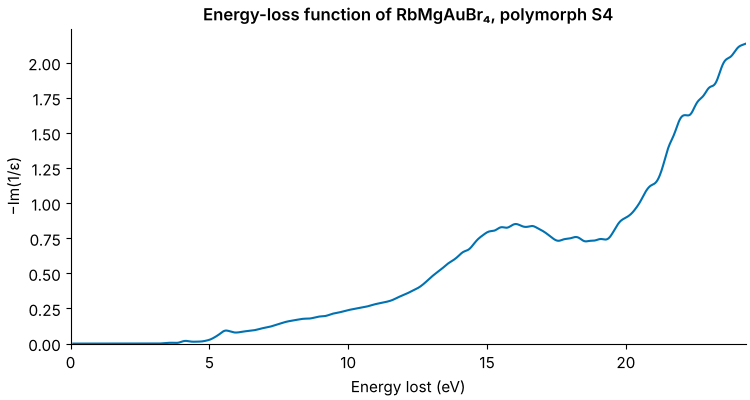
The loss function of the mean permittivity, as fast electrons would see it at small angles, moved up by 0.76 eV to HSE06's gap, smoothed by 0.1 eV.

A free-standing film of thickness d passes the share |(1 − r²) e^(iδ) / (1 − r² e^(2iδ))|² of the light, with r = (√ε − 1)/(√ε + 1) and δ = 2π √ε d/λ. The table gives it in %, for the mean permittivity.

| Wavelength (nm) | 50 nm | 200 nm | 1000 nm |
| --- | --- | --- | --- |
| 193 | 10.2 | 0.0 | 0.0 |
| 248 | 55.6 | 12.1 | 0.0 |
| 355 | 61.5 | 60.3 | 31.9 |
| 405 | 64.1 | 99.6 | 90.7 |
| 486 | 68.1 | 68.4 | 99.7 |
| 589 | 73.6 | 75.2 | 67.2 |
| 656 | 76.7 | 89.3 | 88.8 |
| 1064 | 88.6 | 77.6 | 68.9 |
| 1550 | 94.1 | 68.8 | 70.0 |
| 2500 | 97.6 | 77.2 | 68.9 |

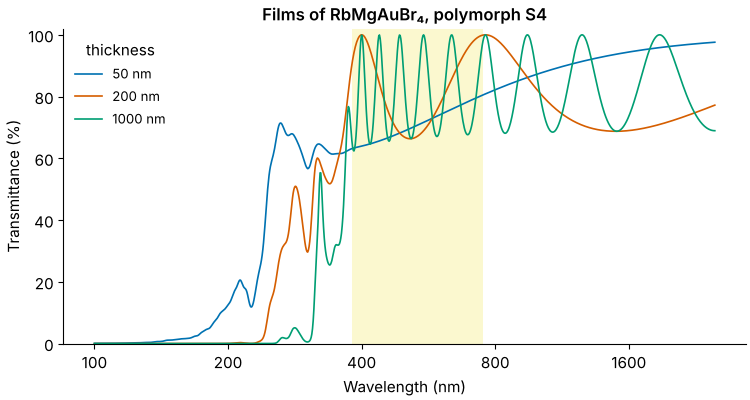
The transmittance of free-standing films of fine grains, with their interference fringes, moved up by 0.76 eV to HSE06's gap. Yellow marks the visible range.

#### Refractive index

Under the gap the principal indices are the roots of the tensor's eigenvalues, and the birefringence is the greatest less the least. The lattice's part, which lowers the index in the infrared, is left out.

| Wavelength (nm) | Least | Middle | Greatest | Mean | Birefringence |
| --- | --- | --- | --- | --- | --- |
| 486 | 1.919 | 1.948 | 1.983 | 1.950 | 0.065 |
| 589 | 1.892 | 1.919 | 1.955 | 1.922 | 0.063 |
| 656 | 1.882 | 1.909 | 1.944 | 1.912 | 0.062 |
| 1064 | 1.859 | 1.884 | 1.918 | 1.887 | 0.060 |
| 1550 | 1.851 | 1.876 | 1.911 | 1.879 | 0.059 |
| 2500 | 1.848 | 1.872 | 1.906 | 1.875 | 0.059 |
| 5000 | 1.846 | 1.870 | 1.904 | 1.873 | 0.059 |

The Abbe number is (n₅₈₉ − 1)/(n₄₈₆ − n₆₅₆) = 0.9223/0.03804 = 24. Infrared phonons and excitons, which are missing, would both lower it.

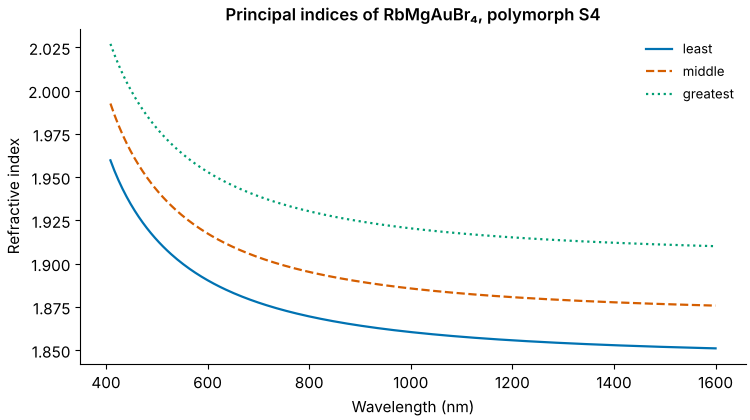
The three principal refractive indices where the crystal doesn't absorb by direct transitions, moved up by 0.76 eV to HSE06's gap. The lattice's part is left out.

Up to 2.35 eV the mean permittivity fits Sellmeier's form n² = 2.0531 + 1.4551 λ²/(λ² − 0.03965), with λ in µm, and misses by 5.9e-05 as a root mean square. From it come the group index, n − λ dn/dλ, and the dispersion of the group velocity, λ³/(2πc²) d²n/dλ². The lattice's part, which turns the dispersion negative in the infrared, is left out.

| Wavelength (nm) | Index | Group index | Dispersion (fs²/mm) |
| --- | --- | --- | --- |
| 589 | 1.922 | 2.033 | 398 |
| 656 | 1.912 | 1.997 | 332 |
| 1064 | 1.887 | 1.916 | 171 |
| 1550 | 1.880 | 1.893 | 111 |
| 2500 | 1.875 | 1.880 | 67 |

#### Excitons

The band structure's run gave the edges' curvatures along x, y and z, as inverse masses in units of the free electron's: 0.294, 0.199, 0.325 for holes and 1.512, 1.543, 1.711 for electrons. Their means are 0.273 and 1.589, so the reduced mass is μ = 1/(0.273 + 1.589) = 0.537. With the electronic permittivity ε = 3.51, the hydrogen model binds an exciton by 13.606 eV × μ/ε² = 594 meV, at a radius of 0.529 Å × ε/μ = 3.5 Å. That radius is under 8 Å, the least at which the model is trusted here, so the number only says that the exciton is tightly bound.

#### As a solar absorber

A film of thickness d with a mirror behind it absorbs the share 1 − exp(−2αd) of each energy in the standard spectrum AM1.5G (ASTM G173, 1000 W/m²), which gives its short-circuit current J. Its dark current is taken as the emission of a perfect absorber with its gap of 3.1331 eV, without spin–orbit coupling, at 300 K: J₀ = 2πq (kT)³ (x² + 2x + 2) exp(−x)/(h³c²) = 9.49e-47 mA/cm², with q the electron's charge and x the gap over kT. So a weak edge lowers the current, and isn't allowed to raise the open-circuit voltage, V = kT ln(J/J₀ + 1)/q. The efficiency is the greatest power on the diode's curve, J × V × the fill factor, over the sunlight's. All the sunlight above the gap would give 1.2 mA/cm² and 3.2%, which is Shockley and Queisser's limit. Defects, reflection and transport are left out.

| Thickness (nm) | J (mA/cm²) | Share of the light above the gap (%) | V (V) | Fill factor | Efficiency (%) |
| --- | --- | --- | --- | --- | --- |
| 50 | 0.06 | 5 | 2.666 | 0.946 | 0.1 |
| 100 | 0.11 | 9 | 2.683 | 0.946 | 0.3 |
| 200 | 0.20 | 17 | 2.699 | 0.946 | 0.5 |
| 500 | 0.41 | 33 | 2.716 | 0.947 | 1.1 |
| 1000 | 0.60 | 49 | 2.726 | 0.947 | 1.6 |
| 2000 | 0.76 | 62 | 2.733 | 0.947 | 2.0 |
| 5000 | 0.89 | 72 | 2.737 | 0.947 | 2.3 |

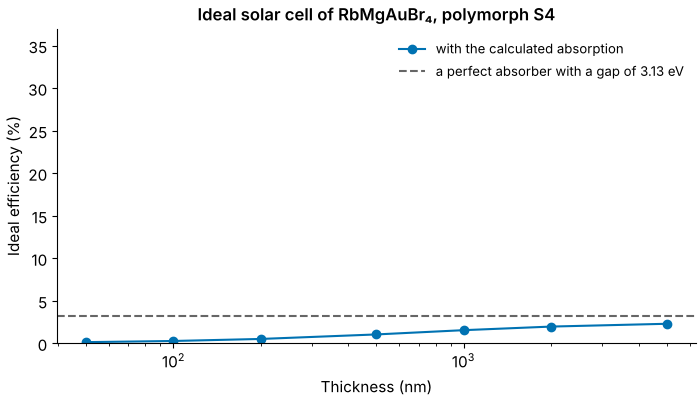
An ideal solar cell's efficiency against the film's thickness, with two passes of the light and a perfect absorber's dark current.

#### Error bars

Each value was found again from the coarser mesh's spectrum, and with the gap raised by its own error bar. Its error bar is the root of the sum of the two changes' squares. That covers the sampling of the Brillouin zone alone. The last column has each value with r²SCAN+rVV10's own gap, and so shows how much it hangs on the functional. Neither covers excitons, local fields or the lattice's motion.

|  | Finer mesh | Coarser mesh | Gap raised by its error bar | ± | With no shift |
| --- | --- | --- | --- | --- | --- |
| Mean electronic permittivity after the shift | 3.508 | 3.518 | 3.507 | 0.010 | 3.751 |
| Least principal permittivity | 3.405 | 3.408 | 3.403 | 0.004 | 3.634 |
| Greatest principal permittivity | 3.624 | 3.628 | 3.622 | 0.004 | 3.883 |
| Mean index at 589 nm | 1.9223 | 1.9253 | 1.9217 | 0.0031 | 2.0103 |
| Birefringence at 589 nm without local fields | 0.0628 | 0.0628 | 0.0627 | 0.0000 | 0.0692 |
| Abbe number | 24.2 | 24.1 | 24.3 | 0.1 | – |
| Energy at which absorption first reaches 1 per µm (eV) | 3.574 | 3.527 | 3.579 | 0.047 | 3.181 |
| Absorption 0.5 eV above the least direct gap (1/µm) | 1.15 | 1.18 | 1.15 | 0.03 | 0.90 |
| Absorption 1 eV above the least direct gap (1/µm) | 4.84 | 4.77 | 4.84 | 0.07 | 3.90 |
| Ideal solar efficiency of a 500 nm film (%) | 1.05 | 0.89 | 1.04 | 0.16 | 5.50 |
| Ideal solar efficiency of a 2 µm film (%) | 1.98 | 1.60 | 1.95 | 0.38 | 9.65 |
| Solar limit of a perfect absorber with the same gap (%) | 3.21 | 3.21 | 3.18 | 0.03 | 15.02 |
| Reflectance at 589 nm (%) | 9.96 | 10.01 | 9.95 | 0.05 | 11.26 |

The error bar of HSE06's gaps is the 0.0055 eV between its two meshes, and covers the mesh alone.

#### Limits

The shift rests on HSE06. Another hybrid can give another gap, which the error bars don't cover.

The exciton's radius is too small for the hydrogen model, so its binding is only a rough size.

Local fields differ between the axes, so they can change the birefringence by far more than its error bar here. A self-consistent response to a field includes them, and this spectrum doesn't.

Gaussians at a few k-points give the absorption just above the edge as separate bumps, and what they spill under the least direct gap is cut from ε₂ but kept in ε₁. So the onset and any thin film's efficiency are rough.



Further known sources of error: the limited number of empty bands.

## Carrier masses of RbMgAuBr4 (S4)

The bands are VASP's, in r²SCAN, with a Hubbard U where the polymorph has one.

The values are those of state S4, which stands for the polymorph.

### The bands

The cell, in Å, is the one relaxed in r²SCAN+rVV10, with 56 atoms. Tensors below are in its Cartesian frame, directions in square brackets are the nearest short multiples of its vectors, within 8°, and k-points are fractions of its reciprocal vectors.

```
    9.8439    -0.0350    -0.0001
    3.6436    12.6326    -0.0433
    0.0122     0.6245    13.5200
```

The density was found in r²SCAN without spin–orbit coupling, in VASP, with plane waves to 500 eV on a 3×2×2 mesh. rVV10, which serves the forces, is left out.

VASP printed these iterations, with the energy, its change and the residuals:

```
       N       E                     dE             d eps       ncg     rms          rms(c)
DAV:   1    -0.106086411617E+04   -0.10609E+04   -0.11266E+01  6720   0.208E+01    0.140E+01
DAV:   2    -0.106095708881E+04   -0.92973E-01   -0.26249E+00  7140   0.592E+00    0.989E+00
DAV:   3    -0.106080864659E+04    0.14844E+00   -0.45178E-01  8460   0.455E+00    0.447E+00
DAV:   4    -0.106082588760E+04   -0.17241E-01   -0.26492E-01  7140   0.136E+00    0.201E+00
DAV:   5    -0.106081149021E+04    0.14397E-01   -0.47674E-02  8730   0.110E+00    0.145E+00
DAV:   6    -0.106081133909E+04    0.15112E-03   -0.13673E-02  8640   0.774E-01    0.114E+00
DAV:   7    -0.106081084247E+04    0.49661E-03   -0.65112E-03  8850   0.431E-01    0.798E-01
DAV:   8    -0.106080903142E+04    0.18110E-02   -0.22033E-03  6930   0.311E-01    0.155E-01
DAV:   9    -0.106080842474E+04    0.60668E-03   -0.16089E-03  6840   0.181E-01    0.625E-01
DAV:  10    -0.106080845562E+04   -0.30878E-04   -0.73073E-04  6195   0.834E-02    0.189E-01
DAV:  11    -0.106080843688E+04    0.18736E-04   -0.18624E-04  3495   0.568E-02    0.229E-01
DAV:  12    -0.106080841953E+04    0.17346E-04   -0.86438E-05  3225   0.784E-02    0.132E-01
DAV:  13    -0.106080842601E+04   -0.64726E-05   -0.65464E-05  3000   0.531E-02
   1 F= -.10608084E+04 E0= -.10608084E+04  d E =-.320312E-59
```

Transport needs the bands' slopes within a few kT of each edge, which a uniform mesh smooths over where a valley is narrow. So the levels were found on a 6×4×4 mesh, and its spacing was then halved, up to three times, wherever a band bends sharply near an edge. That gave 66 distinct k-points, 52 of them on the uniform mesh. 14 valence and 6 conduction bands come within 1.2 eV of the edges, and BoltzTraP2 fitted each by a Fourier series that reaches 105 Å in real space. The density, the levels and the fit took 11592 s on 60 CPUs (Intel Xeon).

These are the levels in eV that VASP returned at those k-points, beginning with the nearest to either edge. V1 is the highest valence level and C1 the lowest conduction level.

| k | V3 | V2 | V1 | C1 | C2 | C3 |
| --- | --- | --- | --- | --- | --- | --- |
| (0, 0, 0) | 0.3084 | 0.8415 | 1.0335 | 3.4430 | 3.8912 | 4.2231 |
| (0, 0.125, 0) | 0.3097 | 0.8394 | 1.0307 | 3.4648 | 3.8897 | 4.2134 |
| (0.083, 0, 0) | 0.3082 | 0.8441 | 1.0306 | 3.4620 | 3.8921 | 4.2219 |
| (0, 0, 0.125) | 0.2984 | 0.8481 | 1.0294 | 3.4643 | 3.8823 | 4.2162 |
| (0.083, 0.125, 0) | 0.3080 | 0.8424 | 1.0277 | 3.4649 | 3.8891 | 4.2226 |
| (0.083, 0.125, 0.125) | 0.2982 | 0.8466 | 1.0270 | 3.4893 | 3.8729 | 4.2173 |
| (0, 0.125, 0.125) | 0.3001 | 0.8447 | 1.0268 | 3.4807 | 3.8802 | 4.2145 |
| (0, 0.25, 0) | 0.3127 | 0.8341 | 1.0241 | 3.5210 | 3.8863 | 4.1859 |
| (0.083, 0, −0.125) | 0.2984 | 0.8513 | 1.0234 | 3.4738 | 3.8903 | 4.2211 |
| (0.167, 0, 0) | 0.3079 | 0.8510 | 1.0226 | 3.5139 | 3.8932 | 4.2201 |
| (0, 0, 0.25) | 0.2703 | 0.8650 | 1.0183 | 3.5220 | 3.8550 | 4.2025 |
| (0.167, 0, 0.25) | 0.2700 | 0.8677 | 1.0176 | 3.6090 | 3.8375 | 4.1915 |
| (0, 0.5, 0) | 0.3166 | 0.8263 | 1.0151 | 3.6138 | 3.8818 | 4.1332 |
| (0.167, −0.25, 0) | 0.3138 | 0.8420 | 1.0133 | 3.6142 | 3.8854 | 4.1708 |
| (0.167, 0.25, 0) | 0.3065 | 0.8445 | 1.0132 | 3.5232 | 3.8823 | 4.2209 |
| (0, 0.25, 0.25) | 0.2762 | 0.8522 | 1.0108 | 3.5759 | 3.8543 | 4.1874 |
| (0, 0.25, −0.25) | 0.2746 | 0.8561 | 1.0104 | 3.5970 | 3.8589 | 4.1565 |
| (0.167, −0.25, 0.25) | 0.2746 | 0.8594 | 1.0093 | 3.6994 | 3.8348 | 4.1458 |
| (0.167, 0.25, 0.25) | 0.2677 | 0.8572 | 1.0091 | 3.6076 | 3.8282 | 4.2067 |
| (0.083, 0, 0.375) | 0.2292 | 0.8830 | 1.0068 | 3.6263 | 3.8001 | 4.1867 |
| (0, 0, 0.375) | 0.2306 | 0.8843 | 1.0046 | 3.5980 | 3.8109 | 4.1919 |
| (0.167, 0.5, 0) | 0.3124 | 0.8351 | 1.0043 | 3.6256 | 3.8754 | 4.1693 |
| (0, 0.5, 0.25) | 0.2797 | 0.8428 | 1.0034 | 3.6599 | 3.8605 | 4.1309 |
| (0, 0.125, −0.375) | 0.2309 | 0.8812 | 1.0027 | 3.6186 | 3.8133 | 4.1782 |
| (0.333, 0, 0) | 0.3082 | 0.8692 | 1.0015 | 3.6615 | 3.8819 | 4.2289 |
| (0.167, 0.5, 0.25) | 0.2723 | 0.8483 | 1.0014 | 3.6965 | 3.8259 | 4.1617 |
| (0.167, 0, −0.25) | 0.2725 | 0.8746 | 1.0003 | 3.5494 | 3.8887 | 4.2137 |
| (0.333, 0, 0.25) | 0.2723 | 0.8800 | 0.9992 | 3.7323 | 3.8375 | 4.2148 |
| (0, 0, 0.5) | 0.2014 | 0.8934 | 0.9976 | 3.6451 | 3.7775 | 4.1883 |
| (0, 0.125, 0.5) | 0.2025 | 0.8889 | 0.9963 | 3.6590 | 3.7797 | 4.1809 |
| (0.083, 0.125, −0.375) | 0.2313 | 0.8843 | 0.9963 | 3.5997 | 3.8326 | 4.1913 |
| (0.083, 0, 0.5) | 0.2055 | 0.8938 | 0.9960 | 3.6502 | 3.7882 | 4.1880 |
| (0.083, 0.125, 0.5) | 0.2015 | 0.8895 | 0.9943 | 3.6539 | 3.7867 | 4.1886 |
| (0.167, −0.25, −0.25) | 0.2804 | 0.8597 | 0.9936 | 3.6224 | 3.8896 | 4.1850 |
| (0, 0.25, 0.5) | 0.2040 | 0.8778 | 0.9933 | 3.6950 | 3.7848 | 4.1610 |
| (0.167, 0.25, −0.25) | 0.2688 | 0.8655 | 0.9923 | 3.5676 | 3.8869 | 4.2010 |
| (0.333, 0.25, 0) | 0.3003 | 0.8633 | 0.9923 | 3.6257 | 3.8735 | 4.2259 |
| (0.333, −0.25, 0) | 0.3095 | 0.8603 | 0.9923 | 3.7148 | 3.8636 | 4.2051 |
| (0.5, 0, 0) | 0.3089 | 0.8778 | 0.9913 | 3.7536 | 3.8523 | 4.2481 |
| (0.167, 0, 0.5) | 0.2127 | 0.8950 | 0.9912 | 3.6640 | 3.8164 | 4.1895 |
| (0.333, −0.25, 0.25) | 0.2699 | 0.8721 | 0.9907 | 3.7649 | 3.8340 | 4.1901 |
| (0.333, 0.25, 0.25) | 0.2631 | 0.8702 | 0.9905 | 3.6991 | 3.8309 | 4.2293 |
| (0, 0.5, 0.5) | 0.2038 | 0.8620 | 0.9891 | 3.7542 | 3.7912 | 4.1249 |
| (0.167, −0.25, 0.5) | 0.2134 | 0.8799 | 0.9867 | 3.7148 | 3.8331 | 4.1567 |
| (0.167, 0.5, −0.25) | 0.2773 | 0.8504 | 0.9861 | 3.6437 | 3.8911 | 4.1604 |
| (0.167, 0.25, 0.5) | 0.2009 | 0.8809 | 0.9854 | 3.6739 | 3.8139 | 4.1897 |
| (0.333, 0.5, 0) | 0.3018 | 0.8540 | 0.9836 | 3.6747 | 3.8548 | 4.2183 |
| (0.333, 0.5, 0.25) | 0.2610 | 0.8620 | 0.9823 | 3.7335 | 3.8213 | 4.2130 |
| (0.5, 0.25, 0) | 0.3023 | 0.8711 | 0.9823 | 3.7311 | 3.8499 | 4.2294 |
| (0.333, 0, −0.25) | 0.2739 | 0.8870 | 0.9816 | 3.6462 | 3.9109 | 4.2271 |
| (0.5, 0, 0.25) | 0.2740 | 0.8897 | 0.9812 | 3.7315 | 3.8870 | 4.2510 |
| (0.167, 0.5, 0.5) | 0.2022 | 0.8656 | 0.9811 | 3.7244 | 3.8338 | 4.1502 |
| (0.333, 0, 0.5) | 0.2200 | 0.9009 | 0.9762 | 3.7002 | 3.8851 | 4.2125 |
| (0.333, −0.25, −0.25) | 0.2761 | 0.8729 | 0.9747 | 3.6865 | 3.9054 | 4.2136 |
| (0.5, 0.5, 0) | 0.2954 | 0.8639 | 0.9737 | 3.7176 | 3.8352 | 4.2196 |
| (0.333, 0.25, −0.25) | 0.2626 | 0.8791 | 0.9735 | 3.6245 | 3.9089 | 4.2181 |
| (0.5, 0.25, 0.25) | 0.2674 | 0.8786 | 0.9732 | 3.7258 | 3.8794 | 4.2411 |
| (0.5, 0.25, −0.25) | 0.2635 | 0.8825 | 0.9728 | 3.7088 | 3.8921 | 4.2291 |
| (0.333, −0.25, 0.5) | 0.2103 | 0.8873 | 0.9706 | 3.7191 | 3.8956 | 4.1943 |
| (0.333, 0.25, 0.5) | 0.2067 | 0.8881 | 0.9695 | 3.6847 | 3.8832 | 4.2175 |
| (0.5, 0, 0.5) | 0.2197 | 0.9059 | 0.9669 | 3.7174 | 3.9142 | 4.2520 |
| (0.333, 0.5, −0.25) | 0.2650 | 0.8648 | 0.9668 | 3.6629 | 3.9035 | 4.2135 |
| (0.5, 0.5, 0.25) | 0.2561 | 0.8711 | 0.9650 | 3.7062 | 3.8788 | 4.2274 |
| (0.333, 0.5, 0.5) | 0.1928 | 0.8745 | 0.9639 | 3.7037 | 3.8921 | 4.2040 |
| (0.5, 0.25, 0.5) | 0.2052 | 0.8931 | 0.9606 | 3.7073 | 3.9193 | 4.2395 |
| (0.5, 0.5, 0.5) | 0.1808 | 0.8804 | 0.9541 | 3.6991 | 3.9212 | 4.2379 |

BoltzTraP2 returned 1.0335 eV for the valence band's top and 3.4430 eV for the conduction band's bottom. Their difference is a gap of 2.410 eV, against 2.373 eV in the run that relaxed the cell, which had rVV10 and other settings. A semilocal gap is too narrow, and a hybrid functional widens it by mixing in exact exchange. In separate runs in our DFT code, the dielectric-dependent hybrid of r²SCAN made this state's gap 1.987 eV wider than r²SCAN did, so for transport the two sides were moved that much further apart. That matters only for carriers that heat excites across it, and leaves the masses as they are.

A series can swing between its points, so 24 further k-points beside the edges were calculated and kept out of the fit:

| k | V1 calculated | V1 fitted | C1 calculated | C1 fitted |
| --- | --- | --- | --- | --- |
| (−0.007, 0.007, −0.018) | 1.0334 | 1.0334 | 3.4439 | 3.4439 |
| (0.019, −0.039, −0.013) | 1.0329 | 1.0329 | 3.4475 | 3.4475 |
| (−0.047, −0.024, 0.048) | 1.0311 | 1.0311 | 3.4495 | 3.4496 |
| (0.038, −0.102, 0.088) | 1.0300 | 1.0301 | 3.4838 | 3.4840 |
| (−0.007, 0.007, 0.232) | 1.0197 | 1.0197 | 3.5108 | 3.5108 |
| (0.019, −0.039, 0.237) | 1.0204 | 1.0205 | 3.5241 | 3.5238 |
| (−0.047, −0.024, 0.298) | 1.0091 | 1.0090 | 3.5456 | 3.5443 |
| (0.038, −0.102, 0.338) | 1.0088 | 1.0088 | 3.6070 | 3.6071 |
| (−0.007, 0.257, −0.018) | 1.0236 | 1.0236 | 3.5289 | 3.5290 |
| (0.019, 0.211, −0.013) | 1.0260 | 1.0260 | 3.4964 | 3.4964 |
| (−0.047, 0.226, 0.048) | 1.0233 | 1.0233 | 3.5261 | 3.5252 |
| (0.038, 0.148, 0.088) | 1.0282 | 1.0282 | 3.4764 | 3.4763 |
| (0.159, 0.007, −0.018) | 1.0225 | 1.0225 | 3.5047 | 3.5043 |
| (0.185, −0.039, −0.013) | 1.0194 | 1.0193 | 3.5391 | 3.5391 |
| (0.12, −0.024, 0.048) | 1.0286 | 1.0288 | 3.4946 | 3.4954 |
| (0.205, −0.102, 0.088) | 1.0186 | 1.0190 | 3.6052 | 3.6106 |
| (0.159, 0.007, 0.232) | 1.0195 | 1.0197 | 3.5919 | 3.5928 |
| (0.185, −0.039, 0.237) | 1.0169 | 1.0170 | 3.6291 | 3.6304 |
| (0.12, −0.024, 0.298) | 1.0151 | 1.0151 | 3.6081 | 3.6081 |
| (0.205, −0.102, 0.338) | 1.0044 | 1.0035 | 3.7087 | 3.6980 |
| (0.159, 0.257, −0.018) | 1.0127 | 1.0127 | 3.5222 | 3.5217 |
| (0.185, 0.211, −0.013) | 1.0125 | 1.0124 | 3.5202 | 3.5193 |
| (0.12, 0.226, 0.048) | 1.0207 | 1.0209 | 3.5058 | 3.5064 |
| (0.205, 0.148, 0.088) | 1.0167 | 1.0170 | 3.5449 | 3.5474 |

Over all the bands, weighted by how near each level is to its edge, the root mean square miss is 0.8 meV. The series doesn't overshoot the calculated edges.

### Valleys and band edges

A valley is a minimum of a band's distance from the gap. Minima with a barrier of under 15 meV between them count as one valley, which is placed at a point of symmetry if it holds one, and its depth is that of its lowest point. These lie within 0.3 eV of their edge. Copies are those that symmetry makes, less any that are joined in that way, and more copies or bands hold more carriers at the same energy.

| Carriers | k | Depth (eV) | Copies | Bands |
| --- | --- | --- | --- | --- |
| holes | (0, 0, 0) | 0.000 | 1 | 1 |
| holes | (0.5, 0, 0.5) | 0.128 | 1 | 1 |
| electrons | (0, 0, 0) | 0.000 | 1 | 1 |

The highest valence band is 0.08 eV wide among the calculated points, and the lowest conduction band 0.32 eV.

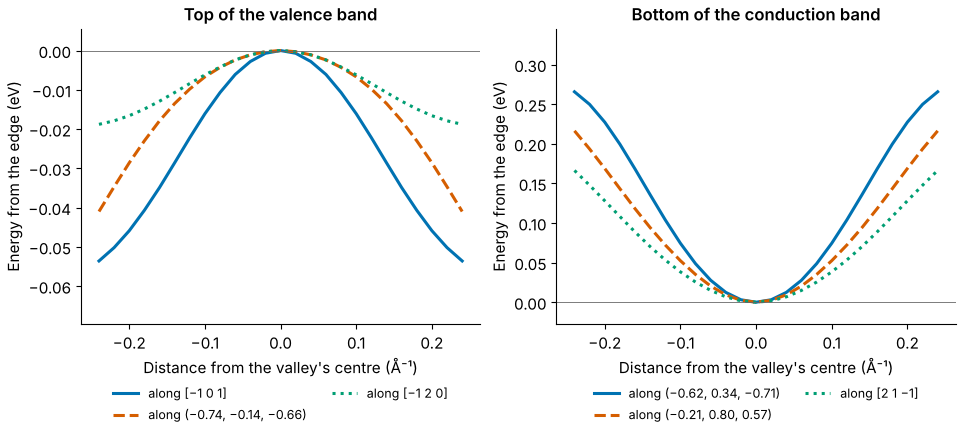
The interpolated bands of RbMgAuBr4 (S4) near each edge, in r²SCAN, along the three principal axes of that side's conductivity. Thick lines are the band at the edge, and thin ones any of the next three that come into view. The two panels have their own scales.

The band at the holes' edge, in eV from that edge, through k = (0, 0, 0):

| Distance (Å⁻¹) | Along [−1 0 1] | Along (−0.74, −0.14, −0.66) | Along [−1 2 0] |
| --- | --- | --- | --- |
| −0.24 | −0.0536 | −0.0410 | −0.0188 |
| −0.22 | −0.0502 | −0.0347 | −0.0179 |
| −0.20 | −0.0459 | −0.0286 | −0.0166 |
| −0.18 | −0.0407 | −0.0230 | −0.0149 |
| −0.16 | −0.0349 | −0.0179 | −0.0129 |
| −0.14 | −0.0286 | −0.0135 | −0.0107 |
| −0.12 | −0.0222 | −0.0098 | −0.0084 |
| −0.10 | −0.0161 | −0.0067 | −0.0062 |
| −0.08 | −0.0107 | −0.0043 | −0.0042 |
| −0.06 | −0.0061 | −0.0024 | −0.0024 |
| −0.04 | −0.0028 | −0.0011 | −0.0011 |
| −0.02 | −0.0007 | −0.0003 | −0.0003 |
| 0.00 | 0.0000 | 0.0000 | 0.0000 |
| 0.02 | −0.0007 | −0.0003 | −0.0003 |
| 0.04 | −0.0028 | −0.0011 | −0.0011 |
| 0.06 | −0.0061 | −0.0024 | −0.0024 |
| 0.08 | −0.0107 | −0.0043 | −0.0042 |
| 0.10 | −0.0161 | −0.0067 | −0.0062 |
| 0.12 | −0.0222 | −0.0098 | −0.0084 |
| 0.14 | −0.0286 | −0.0135 | −0.0107 |
| 0.16 | −0.0349 | −0.0179 | −0.0129 |
| 0.18 | −0.0407 | −0.0230 | −0.0149 |
| 0.20 | −0.0459 | −0.0286 | −0.0166 |
| 0.22 | −0.0502 | −0.0347 | −0.0179 |
| 0.24 | −0.0536 | −0.0410 | −0.0188 |

Its rise is its mean move away from the gap at ±0.04 Å⁻¹, and a parabola has m/mₑ = 3.81 eV Å² × k² over that rise. These masses are the fitted series' at this one point, and the next section's average over all the warm carriers.

| Along | Rise (meV) | Mass (mₑ) |
| --- | --- | --- |
| [−1 0 1] | 2.80 | 2.2 |
| (−0.74, −0.14, −0.66) | 1.10 | 5.5 |
| [−1 2 0] | 1.10 | 5.5 |

The band at the electrons' edge, in eV from that edge, through k = (0, 0, 0):

| Distance (Å⁻¹) | Along (−0.62, 0.34, −0.71) | Along (−0.21, 0.80, 0.57) | Along [2 1 −1] |
| --- | --- | --- | --- |
| −0.24 | 0.2656 | 0.2163 | 0.1663 |
| −0.22 | 0.2497 | 0.1934 | 0.1476 |
| −0.20 | 0.2273 | 0.1688 | 0.1280 |
| −0.18 | 0.1995 | 0.1433 | 0.1082 |
| −0.16 | 0.1682 | 0.1181 | 0.0887 |
| −0.14 | 0.1357 | 0.0942 | 0.0702 |
| −0.12 | 0.1039 | 0.0722 | 0.0533 |
| −0.10 | 0.0744 | 0.0524 | 0.0383 |
| −0.08 | 0.0486 | 0.0350 | 0.0254 |
| −0.06 | 0.0277 | 0.0204 | 0.0149 |
| −0.04 | 0.0124 | 0.0093 | 0.0068 |
| −0.02 | 0.0031 | 0.0024 | 0.0017 |
| 0.00 | 0.0000 | 0.0000 | 0.0000 |
| 0.02 | 0.0031 | 0.0024 | 0.0017 |
| 0.04 | 0.0124 | 0.0093 | 0.0068 |
| 0.06 | 0.0277 | 0.0204 | 0.0149 |
| 0.08 | 0.0486 | 0.0350 | 0.0254 |
| 0.10 | 0.0744 | 0.0524 | 0.0383 |
| 0.12 | 0.1039 | 0.0722 | 0.0533 |
| 0.14 | 0.1357 | 0.0942 | 0.0702 |
| 0.16 | 0.1682 | 0.1181 | 0.0887 |
| 0.18 | 0.1995 | 0.1433 | 0.1082 |
| 0.20 | 0.2273 | 0.1688 | 0.1280 |
| 0.22 | 0.2497 | 0.1934 | 0.1476 |
| 0.24 | 0.2656 | 0.2163 | 0.1663 |

Its rises and masses are found in the same way.

| Along | Rise (meV) | Mass (mₑ) |
| --- | --- | --- |
| (−0.62, 0.34, −0.71) | 12.40 | 0.49 |
| (−0.21, 0.80, 0.57) | 9.30 | 0.66 |
| [2 1 −1] | 6.80 | 0.90 |

### Effective masses

The mass that counts for conduction averages over every valley and band that the carriers occupy. With one time τ between collisions, σ = ne²τ/m, so the calculated σ/τ and n give the tensor 1/m without any knowledge of τ.

For holes at 300 K, BoltzTraP2 returned these densities and conductivities, with σ/τ in 10¹⁶ S/(m s):

| Fermi level into the band (eV) | Holes per cm³ | xx | xy | xz | yy | yz | zz |
| --- | --- | --- | --- | --- | --- | --- | --- |
| −0.260 | 1.26×10¹⁶ | 0.0034 | 0.0002 | −0.0007 | 0.0009 | 0.0002 | 0.0036 |
| −0.240 | 2.72×10¹⁶ | 0.0075 | 0.0005 | −0.0016 | 0.0020 | 0.0003 | 0.0078 |
| −0.220 | 5.90×10¹⁶ | 0.0162 | 0.0011 | −0.0035 | 0.0044 | 0.0007 | 0.0170 |
| −0.200 | 1.28×10¹⁷ | 0.0351 | 0.0023 | −0.0075 | 0.0095 | 0.0016 | 0.0368 |
| −0.180 | 2.77×10¹⁷ | 0.0760 | 0.0050 | −0.0163 | 0.0206 | 0.0035 | 0.0798 |
| −0.160 | 6.01×10¹⁷ | 0.1647 | 0.0109 | −0.0354 | 0.0445 | 0.0075 | 0.1728 |
| −0.140 | 1.30×10¹⁸ | 0.3565 | 0.0235 | −0.0765 | 0.0963 | 0.0162 | 0.3739 |
| −0.120 | 2.82×10¹⁸ | 0.7702 | 0.0507 | −0.1650 | 0.2079 | 0.0351 | 0.8077 |
| −0.100 | 6.08×10¹⁸ | 1.6574 | 0.1090 | −0.3539 | 0.4469 | 0.0754 | 1.7374 |
| −0.080 | 1.31×10¹⁹ | 3.5371 | 0.2320 | −0.7493 | 0.9509 | 0.1608 | 3.7051 |
| −0.060 | 2.78×10¹⁹ | 7.4184 | 0.4839 | −1.5454 | 1.9824 | 0.3368 | 7.7584 |
| −0.040 | 5.79×10¹⁹ | 15.0187 | 0.9695 | −3.0205 | 3.9670 | 0.6796 | 15.6561 |

Between those rows, the 1.0×10¹⁷ holes per cm³ of a net doping of 10¹⁷ have this σ/τ, in the same unit:

```
    0.027430     0.001808    -0.005896
    0.001808     0.007414     0.001249
   -0.005896     0.001249     0.028773
```

Dividing by ne²/mₑ = 0.2818, also in that unit, gives 1/m in 1/mₑ:

```
    0.09734     0.00642    -0.02092
    0.00642     0.02631     0.00443
   -0.02092     0.00443     0.10211
```

Its principal masses are 8.3 along [−1 0 1], 13 along (0.74, 0.14, 0.66) and over 30 along [−1 2 0]. The conductivity mass of grains side by side is their harmonic mean, 13.3 mₑ. The Fermi level lies 0.206 eV from the edge, inside the gap, where one parabolic band of free electrons would hold 8.56×10¹⁵ per cm³. The density-of-states mass is therefore (1.00×10¹⁷/8.56×10¹⁵)^(2/3) = 5.15 mₑ.

With four different tenths of the k-points left out of the fit, though never the two at the edges, the conductivity mass is 13.33, 13.28, 13.35 and 13.31. Its largest change, 0.060 mₑ, is taken as the error from the sampling.

For electrons at 300 K, BoltzTraP2 returned these densities and conductivities, with σ/τ in 10¹⁶ S/(m s):

| Fermi level into the band (eV) | Electrons per cm³ | xx | xy | xz | yy | yz | zz |
| --- | --- | --- | --- | --- | --- | --- | --- |
| −0.190 | 1.02×10¹⁶ | 0.0349 | −0.0073 | 0.0103 | 0.0340 | −0.0017 | 0.0409 |
| −0.170 | 2.20×10¹⁶ | 0.0757 | −0.0158 | 0.0223 | 0.0737 | −0.0037 | 0.0887 |
| −0.150 | 4.77×10¹⁶ | 0.1639 | −0.0343 | 0.0483 | 0.1596 | −0.0080 | 0.1921 |
| −0.130 | 1.03×10¹⁷ | 0.3549 | −0.0743 | 0.1046 | 0.3456 | −0.0173 | 0.4158 |
| −0.110 | 2.23×10¹⁷ | 0.7672 | −0.1606 | 0.2262 | 0.7469 | −0.0374 | 0.8989 |
| −0.090 | 4.82×10¹⁷ | 1.6533 | −0.3459 | 0.4879 | 1.6092 | −0.0806 | 1.9374 |
| −0.070 | 1.03×10¹⁸ | 3.5394 | −0.7400 | 1.0460 | 3.4435 | −0.1724 | 4.1487 |
| −0.050 | 2.19×10¹⁸ | 7.4760 | −1.5605 | 2.2159 | 7.2656 | −0.3629 | 8.7670 |
| −0.030 | 4.52×10¹⁸ | 15.3851 | −3.2007 | 4.5863 | 14.9196 | −0.7418 | 18.0583 |
| −0.010 | 8.97×10¹⁸ | 30.2561 | −6.2529 | 9.1130 | 29.2161 | −1.4386 | 35.5745 |
| +0.010 | 1.68×10¹⁹ | 55.6047 | −11.3542 | 17.0229 | 53.2818 | −2.5721 | 65.5731 |
| +0.030 | 2.91×10¹⁹ | 94.0116 | −18.8228 | 29.4269 | 88.9472 | −4.1333 | 111.3660 |
| +0.050 | 4.67×10¹⁹ | 145.9300 | −28.3900 | 46.9114 | 135.4320 | −5.8772 | 173.9020 |
| +0.070 | 7.03×10¹⁹ | 209.8620 | −39.2894 | 69.4960 | 189.4510 | −7.3191 | 251.7760 |

Between those rows, the 1.0×10¹⁷ electrons per cm³ of a net doping of 10¹⁷ have this σ/τ, in the same unit:

```
    0.3436    -0.0719     0.1013
   -0.0719     0.3346    -0.0168
    0.1013    -0.0168     0.4027
```

Dividing by ne²/mₑ = 0.2818, also in that unit, gives 1/m in 1/mₑ:

```
    1.219    -0.255     0.360
   -0.255     1.187    -0.060
    0.360    -0.060     1.429
```

Its principal masses are 0.56 along (0.62, −0.34, 0.71), 0.82 along (−0.21, 0.80, 0.57) and 1.2 along [2 1 −1]. The conductivity mass of grains side by side is their harmonic mean, 0.782 mₑ. The Fermi level lies 0.131 eV from the edge, inside the gap, where one parabolic band of free electrons would hold 1.59×10¹⁷ per cm³. The density-of-states mass is therefore (1.00×10¹⁷/1.59×10¹⁷)^(2/3) = 0.735 mₑ.

With four different tenths of the k-points left out of the fit, though never the two at the edges, the conductivity mass is 0.7791, 0.7821, 0.7825 and 0.7812. Its largest change, 0.0030 mₑ, is taken as the error from the sampling. BoltzTraP2's four fits and sums, for both carriers, took 9 s on 4 CPUs (AMD EPYC).

Hotter carriers reach further from the edge, where a band is no longer a parabola and other valleys begin:

| Carriers | T (K) | Lightest | Middle | Heaviest | Conductivity mass | Density-of-states mass |
| --- | --- | --- | --- | --- | --- | --- |
| holes | 300 | 8.28 | 12.5 | over 30 | 13.3 | 5.15 |
| holes | 600 | 17.5 | 23.2 | over 30 | 26.5 | 4.17 |
| holes | 900 | 26.9 | over 30 | over 30 | over 30 | 3.49 |
| electrons | 300 | 0.564 | 0.825 | 1.17 | 0.782 | 0.735 |
| electrons | 600 | 0.776 | 1.25 | 1.75 | 1.13 | 0.855 |
| electrons | 900 | 1.13 | 1.97 | 2.76 | 1.71 | 0.968 |

### The undoped crystal

A band holds carriers as N = 2(m kT/2πħ²)^(3/2) levels at its edge would, with m the density-of-states mass above. Heat then excites nᵢ = √(N_c N_v) exp(−E_g/2kT) of each kind. The gap is 2.410 + 1.987 = 4.397 eV, with the correction from the dielectric-dependent hybrid of r²SCAN, and is kept at its value for atoms at rest. Hybrids differ in how much exact exchange they mix in, and so in the gap. In the calculation of this polymorph's optics, HSE06 widens it by 3.133 − 2.373 = 0.760 eV. That would multiply nᵢ at 300 K by exp((1.987 − 0.760) eV/2kT), which is about 2.0×10¹⁰, and shows how uncertain nᵢ is.

| T (K) | N_c (per cm³) | N_v (per cm³) | E_g/2kT | nᵢ (per cm³) | Fermi level above the valence top (eV) |
| --- | --- | --- | --- | --- | --- |
| 300 | 1.58×10¹⁹ | 2.93×10²⁰ | 85.03 | 8.02×10⁻¹⁸ | 2.236 |
| 600 | 5.61×10¹⁹ | 6.05×10²⁰ | 42.52 | 63.3 | 2.260 |
| 900 | 1.24×10²⁰ | 8.49×10²⁰ | 28.34 | 1.59×10⁸ | 2.273 |

### The Hall effect

With one kind of carrier alone, a Hall measurement gives n/r in place of the carriers' density n. With one time between collisions, the factor r is 1 for a single parabolic band, and departs from it where bands are warped or where light and heavy carriers conduct together. The sums were taken on a mesh of 55×45×35. For each carrier, S is the sum of v²(−∂f/∂E) along an axis, in 1/mₑ, and A is that of the slopes times the band's curvature in the plane of two axes, in 1/mₑ². For a field along axis 3, r₃ = A₁₂/(S₁S₂), and likewise for the others. None is given where the carriers would have to move along an axis with a mass over 3, since they would hop. A time that changes with energy would raise r. The fit and these sums took 2 s on 16 CPUs (AMD EPYC).

For electrons, axes 1, 2 and 3 lie along (−0.62, 0.34, −0.71), (−0.21, 0.80, 0.57) and [2 1 −1].

| T (K) | Per cm³ | S₁ | S₂ | S₃ | A₂₃ | A₁₃ | A₁₂ | r₁ | r₂ | r₃ |
| --- | --- | --- | --- | --- | --- | --- | --- | --- | --- | --- |
| 300 | 10¹⁷ | 1.772 | 1.213 | 0.8511 | 1.062 | 1.540 | 2.181 | 1.03 | 1.02 | 1.01 |
| 300 | 10¹⁹ | 1.742 | 1.180 | 0.8281 | 1.009 | 1.475 | 2.088 | 1.03 | 1.02 | 1.02 |
| 300 | 10²⁰ | 1.477 | 0.9376 | 0.6632 | 0.6681 | 1.026 | 1.413 | 1.07 | 1.05 | 1.02 |
| 600 | 10¹⁷ | 1.280 | 0.8093 | 0.5742 | 0.5939 | 0.8979 | 1.218 | 1.28 | 1.22 | 1.18 |
| 600 | 10¹⁹ | 1.255 | 0.7895 | 0.5607 | 0.5712 | 0.8668 | 1.171 | 1.29 | 1.23 | 1.19 |
| 600 | 10²⁰ | 1.058 | 0.6353 | 0.4550 | 0.4074 | 0.6356 | 0.8223 | 1.41 | 1.33 | 1.23 |
| 900 | 10¹⁷ | 0.8681 | 0.5167 | 0.3690 | 0.3343 | 0.5177 | 0.6652 | 1.75 | 1.63 | 1.50 |
| 900 | 10¹⁹ | 0.8542 | 0.5065 | 0.3619 | 0.3246 | 0.5038 | 0.6447 | 1.77 | 1.64 | 1.50 |
| 900 | 10²⁰ | 0.7406 | 0.4249 | 0.3049 | 0.2509 | 0.3961 | 0.4868 | 1.94 | 1.77 | 1.57 |

### Limits

A mass's error bar is its largest change when a tenth of the k-points is left out of the fit. That covers the sampling alone, and not the functional or the model. Spin–orbit coupling is left out of S4, though heavy elements make up much of a band edge in the run that relaxed the cell, so that side's mass is uncertain. No Boltzmann mobility is given for holes. The holes' conductivity mass is over 3 electron masses, so they would go only about an atomic spacing between collisions, and band transport doesn't describe them. No Boltzmann mobility is given for electrons. It would need the static permittivity and the elastic constants of this cell from DFT. Whether the crystal can be doped is a question for its defects.
